# Simulated properties of TaVAu2O6, polymorph F3

The nominal charges in TaVAu2O6 are Ta +5, V +5, Au +1 and O -2. A structure search gave the polymorphs and their orderings their names. “The learned potential” is the interatomic potential of that search. Our DFT code, like VASP, is a plane-wave DFT code. These logs supplement a report on the compound, whose other calculations supply the inputs that aren't derived here.

F3-1, one ordering of polymorph F3, as relaxed in r²SCAN+rVV10 with no U, in fractional coordinates:
C2; a 34.887, b 5.302, c 5.806, α 90.0, β 94.9, γ 90.0
Ta 4c 0.344 0.693 0.670
Ta 4c 0.094 0.428 0.798
V 4c 0.076 0.802 0.289
V 4c 0.326 0.310 0.162
Au 4c 0.252 0.473 0.377
Au 4c 0.001 0.127 0.751
Au 2b 0.000 0.626 0.500
Au 4c 0.248 0.991 0.125
Au 2a 0.000 0.626 0.000
O 4c 0.306 0.927 0.652
O 4c 0.058 0.185 0.780
O 4c 0.375 0.813 0.437
O 4c 0.126 0.313 0.064
O 4c 0.438 0.134 0.970
O 4c 0.056 0.088 0.279
O 4c 0.312 0.483 0.405
O 4c 0.187 0.973 0.100
O 4c 0.439 0.134 0.467
O 4c 0.194 0.523 0.847
O 4c 0.126 0.770 0.813
O 4c 0.376 0.352 0.686
Ta has 6 O at 1.81–2.14 Å; V has 4 O at 1.67–1.79 Å; Au has 2 O at 1.98–2.14 Å.
By those neighbours, the Ta polyhedra share corners with one another and form chains; no two V share an anion; no two Au share an anion. All the bonds between cations and anions together form a three-dimensional network.

A calculation below may use another cell or other axes, or relax the structure again.

## Charges and bonding of TaVAu2O6 in polymorph F3

Values are for ordering F3-1 (C2) alone. It stands for 100% of this polymorph's weight at 300 K, which includes any orderings that have no DFT of their own.

Bader's analysis divides space at the surfaces across which the electron density has no gradient, so that each nucleus has a basin. The basins were found in the density of all electrons, rebuilt from the projector-augmented waves, with the weights of Yu and Trinkle in critic2. The smooth valence density was then added up in them, since a grid can't resolve the cusps at the nuclei.

The cell has 40 atoms, and these vectors in Å, which fix the axes x, y and z and all fractional coordinates: a₁ = (0.0000, 5.3020, 0.0000); a₂ = (-0.4911, 0.0000, 5.7857); a₃ = (17.4434, -2.6510, -0.0010). The density is that of r²SCAN+rVV10 in VASP at 600 eV, on a 3×3×1 mesh of k-points, and is tabulated on a grid of 80×90×256 points.

```
       N       E                     dE             d eps       ncg     rms          rms(c)
DAV:   1    -0.879411646575E+03   -0.87941E+03   -0.13694E+01  4272   0.300E+01    0.808E+01
DAV:   2    -0.879630473643E+03   -0.21883E+00   -0.43728E+00  4360   0.390E+01    0.510E+01
DAV:   3    -0.893139347684E+03   -0.13509E+02   -0.27416E+01  4408   0.114E+02    0.269E+01
DAV:   4    -0.879037275503E+03    0.14102E+02   -0.10132E+01  4348   0.448E+01    0.847E+00
DAV:   5    -0.878420014041E+03    0.61726E+00   -0.37116E+00  4440   0.214E+01    0.349E+00
DAV:   6    -0.878366520965E+03    0.53493E-01   -0.65971E-01  4504   0.947E+00    0.164E+00
DAV:   7    -0.878362354311E+03    0.41667E-02   -0.90903E-02  4544   0.308E+00    0.122E+00
DAV:   8    -0.878363443261E+03   -0.10889E-02   -0.16780E-02  4664   0.923E-01    0.981E-01
DAV:   9    -0.878363790678E+03   -0.34742E-03   -0.50730E-03  4512   0.373E-01    0.396E-01
DAV:  10    -0.878363690594E+03    0.10008E-03   -0.32756E-03  4296   0.472E-01    0.176E-01
DAV:  11    -0.878363635307E+03    0.55286E-04   -0.10915E-03  4064   0.317E-01    0.882E-02
DAV:  12    -0.878363648373E+03   -0.13066E-04   -0.22321E-04  3696   0.177E-01    0.687E-02
DAV:  13    -0.878363653306E+03   -0.49326E-05   -0.67564E-05  2280   0.754E-02
   1 F= -.87836365E+03 E0= -.87836365E+03  d E =-.745636E-38
```

This is critic2's table, with the atoms in order of atomic number. Volumes are in bohr³, each of 0.14818 Å³. The last column has the valence electrons in each basin, and the columns cp, ncp and mult, which label the sites, aren't used. Nor are Pop and Lap, the sums of the whole density and its Laplacian, which the cusps spoil.

```
* Integrated atomic properties
# Integrable properties 1 to 4
# Id   cp   ncp   Name  Z   mult     Volume            Pop             Lap          electrons
  1    1    1      O    8   --   9.09827888E+01  8.95259867E+00  1.44062761E+00  6.99118958E+00
  2    2    2      O    8   --   8.97849960E+01  8.95575520E+00  7.47056230E-01  6.98680949E+00
  3    3    3      O    8   --   9.53538995E+01  9.18724572E+00  3.66966561E-01  7.16410545E+00
  4    4    4      O    8   --   9.58506467E+01  9.19841888E+00 -1.03213432E+00  7.16598421E+00
  5    5    1      O    8   --   9.06978754E+01  8.96117757E+00  1.05745688E+02  6.98846808E+00
  6    6    5      O    8   --   8.51889326E+01  9.03497149E+00  1.53460374E+01  7.06693466E+00
  7    7    6      O    8   --   8.75648835E+01  8.83356245E+00  8.09473781E-01  6.85892930E+00
  8    8    7      O    8   --   8.37505160E+01  9.02144569E+00  6.15854217E+01  7.06601029E+00
  9    9    8      O    8   --   8.40984634E+01  9.22299585E+00  2.31695339E+00  7.06422674E+00
  10   10   9      O    8   --   8.48053841E+01  9.06389680E+00  2.64560827E+01  7.06408526E+00
  11   11   2      O    8   --   9.01044872E+01  8.98221879E+00 -9.52457510E-01  6.98995932E+00
  12   12   10     O    8   --   8.80128490E+01  8.83893111E+00  4.98561850E-01  6.85703424E+00
  13   13   8      O    8   --   8.38720148E+01  9.22213912E+00  1.80022655E-01  7.06281407E+00
  14   14   9      O    8   --   8.50260935E+01  9.04055824E+00  3.16612321E+01  7.06564013E+00
  15   15   5      O    8   --   8.54362890E+01  9.02492432E+00  2.83090338E+01  7.06856519E+00
  16   16   4      O    8   --   9.53611265E+01  9.19520573E+00  1.25350092E+00  7.16254053E+00
  17   17   10     O    8   --   8.80478884E+01  8.83396137E+00  1.43035452E-01  6.85682285E+00
  18   18   11     O    8   --   9.36655373E+01  8.96840255E+00 -6.94402405E-01  7.00150108E+00
  19   19   12     O    8   --   9.43603543E+01  8.97090659E+00  1.60319183E+00  7.00284744E+00
  20   20   12     O    8   --   9.39955202E+01  8.98735874E+00 -6.37799218E+01  6.99985256E+00
  21   21   7      O    8   --   8.39895945E+01  9.02595078E+00  2.39073045E+00  7.06790155E+00
  22   22   6      O    8   --   8.75488448E+01  8.83168365E+00  1.24484005E+00  6.85808657E+00
  23   23   3      O    8   --   9.58776646E+01  9.19001383E+00 -1.07259777E+00  7.16771275E+00
  24   24   11     O    8   --   9.40005639E+01  8.96529092E+00  6.86529750E+00  7.00446378E+00
  25   25   13     V    23  --   5.15816576E+01  2.20171873E+01 -9.84431173E-01  1.07853235E+01
  26   26   14     V    23  --   5.14310917E+01  2.07268492E+01 -2.34634367E+00  1.07870199E+01
  27   27   14     V    23  --   5.13314117E+01  2.01782645E+01 -2.95490025E-01  1.07875380E+01
  28   28   13     V    23  --   5.17026567E+01  2.65691262E+01  1.34843293E-01  1.07852044E+01
  29   29   15     Ta   73  --   6.47231285E+01  7.30557248E+01 -1.52157633E+00  1.00462847E+01
  30   30   16     Ta   73  --   6.43909873E+01  6.84189487E+01 -7.40922120E+00  1.00452662E+01
  31   31   16     Ta   73  --   6.45853578E+01  6.79605869E+01  7.74455358E-01  1.00470419E+01
  32   32   15     Ta   73  --   6.45528210E+01  7.30551264E+01 -3.93831764E+00  1.00447657E+01
  33   33   17     Au   79  --   1.24549060E+02  3.50903520E+02 -1.48249627E+02  1.85039739E+01
  34   34   18     Au   79  --   1.23667800E+02  7.26737255E+01 -2.29392635E+01  1.84573290E+01
  35   35   19     Au   79  --   1.26325335E+02  2.54240553E+02 -3.03860555E+01  1.85620420E+01
  36   36   20     Au   79  --   1.24687717E+02  7.96616286E+01 -2.29015190E+01  1.85203736E+01
  37   37   20     Au   79  --   1.24919786E+02  7.40600647E+01  6.36058563E+01  1.85207271E+01
  38   38   18     Au   79  --   1.23987771E+02  7.53018658E+01 -2.18788410E+01  1.84571785E+01
  39   39   21     Au   79  --   1.26388549E+02  2.44035053E+02 -1.94424901E+01  1.85634060E+01
  40   40   17     Au   79  --   1.24706239E+02  8.13943647E+01 -3.65421931E+00  1.85040410E+01
------------------------------------------------------------------------------------------------
  Sum                            3.61090858E+03  1.82076220E+03 -1.01612496E-10  4.00000000E+02
```

critic2 took 7.1 s, reading the grids included, with 16 threads (Intel(R) Xeon(R) Processor).

The basins hold 400.000 of the cell's 400 valence electrons, and fill 535.08 of its 535.08 Å³. An atom's charge is the valence count that the calculation gives it, less the electrons N in its basin. Its radius is that of a sphere of the basin's volume.

| Site | Atoms | Fractional position | Valence | N | Charge (e) | Volume (Å³) | Radius (Å) |
| --- | --- | --- | --- | --- | --- | --- | --- |
| Ta1 | 2 | 0.037 0.670 0.688 | 13 | 10.046 | +2.954 | 9.58 | 1.32 |
| Ta2 | 2 | 0.523 0.798 0.189 | 13 | 10.046 | +2.954 | 9.56 | 1.32 |
| V1 | 2 | 0.879 0.289 0.153 | 13 | 10.785 | +2.215 | 7.65 | 1.22 |
| V2 | 2 | 0.636 0.162 0.653 | 13 | 10.787 | +2.213 | 7.61 | 1.22 |
| Au1 | 2 | 0.725 0.377 0.504 | 19 | 18.504 | +0.496 | 18.47 | 1.64 |
| Au2 | 2 | 0.129 0.751 0.003 | 19 | 18.457 | +0.543 | 18.35 | 1.64 |
| Au3 | 1 | 0.626 0.500 0.000 | 19 | 18.562 | +0.438 | 18.72 | 1.65 |
| Au4 | 2 | 0.238 0.125 0.495 | 19 | 18.521 | +0.479 | 18.49 | 1.64 |
| Au5 | 1 | 0.626 0.000 0.000 | 19 | 18.563 | +0.437 | 18.73 | 1.65 |
| O1 | 2 | 0.233 0.652 0.611 | 6 | 6.990 | -0.990 | 13.46 | 1.48 |
| O2 | 2 | 0.243 0.780 0.115 | 6 | 6.988 | -0.988 | 13.33 | 1.47 |
| O3 | 2 | 0.188 0.437 0.749 | 6 | 7.166 | -1.166 | 14.17 | 1.50 |
| O4 | 2 | 0.438 0.064 0.251 | 6 | 7.164 | -1.164 | 14.17 | 1.50 |
| O5 | 2 | 0.573 0.970 0.877 | 6 | 7.068 | -1.068 | 12.64 | 1.45 |
| O6 | 2 | 0.144 0.279 0.112 | 6 | 6.859 | -0.859 | 12.97 | 1.46 |
| O7 | 2 | 0.794 0.405 0.624 | 6 | 7.067 | -1.067 | 12.43 | 1.44 |
| O8 | 2 | 0.161 0.100 0.375 | 6 | 7.063 | -1.063 | 12.45 | 1.44 |
| O9 | 2 | 0.573 0.467 0.877 | 6 | 7.065 | -1.065 | 12.58 | 1.44 |
| O10 | 2 | 0.717 0.847 0.388 | 6 | 6.857 | -0.857 | 13.04 | 1.46 |
| O11 | 2 | 0.896 0.813 0.252 | 6 | 7.003 | -1.003 | 13.90 | 1.49 |
| O12 | 2 | 0.728 0.686 0.752 | 6 | 7.001 | -1.001 | 13.96 | 1.49 |

For an error bar the charges were found again in r²SCAN with lighter settings: 500 eV, a 2×2×1 mesh, a grid of 64×72×216 points and no rVV10.

```
* Integrated atomic properties
# Integrable properties 1 to 4
# Id   cp   ncp   Name  Z   mult     Volume            Pop             Lap          electrons
  1    1    1      O    8   --   9.10988737E+01  9.38973396E+00 -3.58774974E+00  6.99308588E+00
  2    2    2      O    8   --   8.98580060E+01  8.99191038E+00 -5.45308518E-01  6.98803422E+00
  3    3    3      O    8   --   9.52131571E+01  9.17305466E+00  3.99367864E-01  7.16309451E+00
  4    4    4      O    8   --   9.57110709E+01  9.17438246E+00  7.27971460E-01  7.16474317E+00
  5    5    1      O    8   --   9.07558607E+01  9.20740125E+00 -3.11472145E-01  6.98985182E+00
  6    6    5      O    8   --   8.51900883E+01  9.01005883E+00  1.07642817E+01  7.06675819E+00
  7    7    6      O    8   --   8.76619199E+01  8.97715324E+00 -2.37900091E+00  6.85778447E+00
  8    8    7      O    8   --   8.37144537E+01  9.11535221E+00 -1.73179370E+00  7.06521185E+00
  9    9    8      O    8   --   8.41557227E+01  9.09958848E+00  2.61399727E+00  7.06361033E+00
  10   10   9      O    8   --   8.47960787E+01  8.96765774E+00  2.14004297E+01  7.06377339E+00
  11   11   2      O    8   --   9.02280610E+01  9.22257454E+00  1.43463665E-01  6.99199970E+00
  12   12   10     O    8   --   8.80774993E+01  9.02712278E+00 -5.13793611E+00  6.85584731E+00
  13   13   8      O    8   --   8.38938640E+01  9.09702753E+00  8.44052944E-02  7.06209159E+00
  14   14   9      O    8   --   8.50450016E+01  8.95611569E+00  3.46903578E+01  7.06545711E+00
  15   15   5      O    8   --   8.54766936E+01  8.99755961E+00  2.81235642E+01  7.06855342E+00
  16   16   4      O    8   --   9.51562090E+01  9.17081916E+00  2.30673873E+00  7.16084762E+00
  17   17   10     O    8   --   8.81115039E+01  9.02868329E+00 -8.05044095E+00  6.85534405E+00
  18   18   11     O    8   --   9.35261162E+01  8.90307367E+00  4.96085998E-01  6.99640961E+00
  19   19   12     O    8   --   9.42932233E+01  8.89733169E+00 -3.91084343E+00  6.99818387E+00
  20   20   12     O    8   --   9.38623870E+01  8.88873513E+00 -5.73095687E-01  6.99435326E+00
  21   21   7      O    8   --   8.39847748E+01  9.12358698E+00 -5.09200543E+00  7.06705213E+00
  22   22   6      O    8   --   8.76470575E+01  9.06051507E+00 -6.83290521E-01  6.85660237E+00
  23   23   3      O    8   --   9.58063338E+01  9.17594101E+00 -1.64470037E+01  7.16714755E+00
  24   24   11     O    8   --   9.39237313E+01  8.92185439E+00  1.19935673E+01  7.00020650E+00
  25   25   13     V    23  --   5.20160710E+01  2.23871852E+01 -4.99980837E-01  1.08048153E+01
  26   26   14     V    23  --   5.18658007E+01  2.03231411E+01  7.56755148E-01  1.08063445E+01
  27   27   14     V    23  --   5.17647153E+01  2.18038063E+01 -5.06103972E-01  1.08072707E+01
  28   28   13     V    23  --   5.21359330E+01  2.01584915E+01  1.99205663E+00  1.08042790E+01
  29   29   15     Ta   73  --   6.50170870E+01  6.35176862E+01 -1.13737788E+00  1.00510819E+01
  30   30   16     Ta   73  --   6.46598818E+01  6.28556874E+01 -3.63199693E+00  1.00498867E+01
  31   31   16     Ta   73  --   6.48755116E+01  6.35745435E+01  7.83847804E-01  1.00516810E+01
  32   32   15     Ta   73  --   6.48345357E+01  6.34235569E+01 -1.54986185E+00  1.00494690E+01
  33   33   17     Au   79  --   1.24220658E+02  7.38186072E+01  5.77689136E+00  1.84952016E+01
  34   34   18     Au   79  --   1.23301534E+02  7.34268444E+01  6.22389969E+01  1.84503235E+01
  35   35   19     Au   79  --   1.25989983E+02  4.10048102E+02 -1.03971209E+02  1.85511795E+01
  36   36   20     Au   79  --   1.24363536E+02  9.11561582E+01  2.91612754E+00  1.85123203E+01
  37   37   20     Au   79  --   1.24604926E+02  7.53907400E+01  6.60457033E+00  1.85124640E+01
  38   38   18     Au   79  --   1.23641134E+02  7.76564542E+01  5.94271652E+01  1.84497439E+01
  39   39   21     Au   79  --   1.26048424E+02  3.91146687E+02 -1.01124843E+02  1.85524757E+01
  40   40   17     Au   79  --   1.24381164E+02  8.84503579E+01  6.63067199E+00  1.84954248E+01
------------------------------------------------------------------------------------------------
  Sum                            3.61090858E+03  1.83671528E+03 -3.54795304E-10  4.00000005E+02
```

critic2 took 4.0 s, reading the grids included, with 16 threads (Intel(R) Xeon(R) Processor).

Then they were found with those settings in the hybrid HSE06.

```
       N       E                     dE             d eps       ncg     rms          rms(c)
DAV:   1    -0.363069788350E+03   -0.36307E+03   -0.89976E+00  3376   0.283E+01    0.126E+02
DAV:   2    -0.362814837872E+03    0.25495E+00   -0.12753E+00  3452   0.120E+01    0.159E+02
DAV:   3    -0.362887140672E+03   -0.72303E-01   -0.44332E-01  3540   0.542E+00    0.168E+02
DAV:   4    -0.362863306546E+03    0.23834E-01   -0.11201E-01  3272   0.331E+00    0.149E+02
DAV:   5    -0.362871401013E+03   -0.80945E-02   -0.46246E-02  3136   0.140E+00    0.129E+02
DAV:   6    -0.362872275441E+03   -0.87443E-03   -0.11525E-02  2188   0.129E+00    0.103E+02
DAV:   7    -0.362873958117E+03   -0.16827E-02   -0.43122E-03  1476   0.591E-01    0.820E+01
DAV:   8    -0.362875045752E+03   -0.10876E-02   -0.27958E-03  1336   0.579E-01    0.636E+01
DAV:   9    -0.362876350408E+03   -0.13047E-02   -0.72750E-03  2084   0.389E-01    0.572E+01
DAV:  10    -0.362877119567E+03   -0.76916E-03   -0.14743E-03  1312   0.396E-01    0.445E+01
DAV:  11    -0.362877576060E+03   -0.45649E-03   -0.10090E-03  1244   0.297E-01    0.348E+01
DAV:  12    -0.362877875725E+03   -0.29966E-03   -0.69576E-04  1192   0.309E-01    0.268E+01
DAV:  13    -0.362878078173E+03   -0.20245E-03   -0.58019E-04  1148   0.267E-01    0.208E+01
DAV:  14    -0.362878218513E+03   -0.14034E-03   -0.52203E-04  1132   0.280E-01
   1 F= -.36287822E+03 E0= -.36287822E+03  d E =-.162749E-58
```

```
* Integrated atomic properties
# Integrable properties 1 to 4
# Id   cp   ncp   Name  Z   mult     Volume            Pop             Lap          electrons
  1    1    1      O    8   --   9.15113650E+01  9.41194450E+00 -3.54832639E+00  7.01510548E+00
  2    2    2      O    8   --   9.02295560E+01  9.01344123E+00 -4.30646953E-01  7.00925971E+00
  3    3    3      O    8   --   9.53831320E+01  9.19489756E+00  4.16333071E-01  7.18463136E+00
  4    4    4      O    8   --   9.58928617E+01  9.19630327E+00  6.61765483E-01  7.18635212E+00
  5    5    1      O    8   --   9.11625750E+01  9.22958388E+00 -1.70942284E-01  7.01176824E+00
  6    6    5      O    8   --   8.54935032E+01  9.03410792E+00  1.35805115E+01  7.09038631E+00
  7    7    6      O    8   --   8.78886322E+01  8.99419880E+00 -2.42029433E+00  6.87433996E+00
  8    8    7      O    8   --   8.39970632E+01  9.13887819E+00 -1.58522997E+00  7.08829029E+00
  9    9    8      O    8   --   8.44298110E+01  9.12270139E+00  2.67215189E+00  7.08630449E+00
  10   10   9      O    8   --   8.50965382E+01  8.99173268E+00  2.32287202E+01  7.08739901E+00
  11   11   2      O    8   --   9.06235548E+01  9.24418788E+00  1.13424071E-01  7.01342782E+00
  12   12   10     O    8   --   8.83212524E+01  9.04459901E+00 -5.10797147E+00  6.87266517E+00
  13   13   8      O    8   --   8.41784559E+01  9.12032429E+00  5.50015667E-02  7.08496061E+00
  14   14   9      O    8   --   8.53463407E+01  8.98022222E+00  3.41339506E+01  7.08910522E+00
  15   15   5      O    8   --   8.57825282E+01  9.02160912E+00  3.02635383E+01  7.09217274E+00
  16   16   4      O    8   --   9.53292748E+01  9.19273280E+00  2.47948216E+00  7.18244234E+00
  17   17   10     O    8   --   8.83354311E+01  9.04595164E+00 -7.97113352E+00  6.87195675E+00
  18   18   11     O    8   --   9.36078594E+01  8.92227243E+00  4.90580911E-01  7.01545457E+00
  19   19   12     O    8   --   9.44053056E+01  8.91747721E+00 -3.39801167E+00  7.01798837E+00
  20   20   12     O    8   --   9.39707143E+01  8.90862367E+00 -4.36994215E-01  7.01390202E+00
  21   21   7      O    8   --   8.42645188E+01  9.14705857E+00 -5.21217105E+00  7.09008862E+00
  22   22   6      O    8   --   8.78570771E+01  9.07734735E+00 -7.64861888E-01  6.87299428E+00
  23   23   3      O    8   --   9.59813017E+01  9.19775378E+00 -1.42251398E+01  7.18865730E+00
  24   24   11     O    8   --   9.40225025E+01  8.94121626E+00  1.08026751E+01  7.01941063E+00
  25   25   13     V    23  --   5.15094878E+01  2.23148850E+01 -4.77602744E-01  1.07345108E+01
  26   26   14     V    23  --   5.13592593E+01  2.02495231E+01  1.06001466E+00  1.07353805E+01
  27   27   14     V    23  --   5.12586473E+01  2.17304046E+01 -4.76521110E-01  1.07364596E+01
  28   28   13     V    23  --   5.16121492E+01  2.00856333E+01  1.15967638E+00  1.07335852E+01
  29   29   15     Ta   73  --   6.46251376E+01  6.34696991E+01 -1.04664295E+00  1.00032488E+01
  30   30   16     Ta   73  --   6.42695356E+01  6.28076087E+01 -3.57043867E+00  1.00021125E+01
  31   31   16     Ta   73  --   6.44893463E+01  6.35266269E+01  6.82508367E-01  1.00039710E+01
  32   32   15     Ta   73  --   6.44398287E+01  6.33754532E+01 -1.78168682E+00  1.00015904E+01
  33   33   17     Au   79  --   1.23978192E+02  7.38167860E+01  5.58488290E+00  1.84929486E+01
  34   34   18     Au   79  --   1.23177374E+02  7.34294569E+01  6.48438588E+01  1.84526252E+01
  35   35   19     Au   79  --   1.25546960E+02  4.10035897E+02 -1.09577966E+02  1.85416326E+01
  36   36   20     Au   79  --   1.24030733E+02  9.11512897E+01  2.68828959E+00  1.85078544E+01
  37   37   20     Au   79  --   1.24271333E+02  7.53864231E+01  6.65496203E+00  1.85077334E+01
  38   38   18     Au   79  --   1.23505960E+02  7.76582592E+01  6.16786358E+01  1.84516182E+01
  39   39   21     Au   79  --   1.25597530E+02  3.91134367E+02 -1.07632945E+02  1.85427180E+01
  40   40   17     Au   79  --   1.24125956E+02  8.84476049E+01  6.58456286E+00  1.84929528E+01
------------------------------------------------------------------------------------------------
  Sum                            3.61090858E+03  1.83670908E+03  2.37987408E-10  4.00000006E+02
```

The error bar is the root of the sum of the squares of the two changes in each element's mean. It covers the settings and the choice between these two functionals, and not the choice of how to divide space.

| Element | First run (e) | Lighter settings (e) | HSE06 (e) | ± |
| --- | --- | --- | --- | --- |
| Ta | +2.954 | +2.949 | +2.997 | 0.048 |
| V | +2.214 | +2.194 | +2.265 | 0.073 |
| Au | +0.489 | +0.498 | +0.501 | 0.009 |
| O | -1.024 | -1.023 | -1.044 | 0.021 |

Hirshfeld's rule divides space otherwise. It shares the density at each point among the atoms in proportion to their free, neutral densities, and usually gives smaller charges. Here it was applied to the smooth valence density of the first run.

```
* Integrated atomic properties
# Integrable properties 1 to 4
# Id   cp   ncp   Name  Z   mult     Volume            Pop             Lap          electrons
  1    1    1      O    8   --   6.15564621E+01  8.26437474E+00 -1.76253060E+00  6.29125779E+00
  2    2    2      O    8   --   6.10563444E+01  8.26802191E+00 -1.76247490E+00  6.28682631E+00
  3    3    3      O    8   --   5.75862044E+01  8.31379885E+00 -2.32975789E+00  6.27707593E+00
  4    4    4      O    8   --   5.76881401E+01  8.32337670E+00 -2.33185258E+00  6.27737420E+00
  5    5    1      O    8   --   6.15565559E+01  8.27568410E+00 -1.76985718E+00  6.29126254E+00
  6    6    5      O    8   --   5.55215059E+01  8.26067520E+00 -2.06011392E+00  6.29073878E+00
  7    7    6      O    8   --   6.17795844E+01  8.24184438E+00 -1.51569732E+00  6.26737045E+00
  8    8    7      O    8   --   5.48405802E+01  8.24524437E+00 -2.08061996E+00  6.28760970E+00
  9    9    8      O    8   --   5.48722651E+01  8.44672723E+00 -2.09123172E+00  6.28583641E+00
  10   10   9      O    8   --   5.54687691E+01  8.29207782E+00 -2.06084569E+00  6.29038295E+00
  11   11   2      O    8   --   6.10563418E+01  8.29133565E+00 -1.76493893E+00  6.28682360E+00
  12   12   10     O    8   --   6.21179309E+01  8.24986917E+00 -1.52856556E+00  6.26837180E+00
  13   13   8      O    8   --   5.48723394E+01  8.44729620E+00 -2.09004165E+00  6.28584836E+00
  14   14   9      O    8   --   5.54687779E+01  8.26718240E+00 -2.07084331E+00  6.29038230E+00
  15   15   5      O    8   --   5.55215110E+01  8.24899765E+00 -2.07059684E+00  6.29074093E+00
  16   16   4      O    8   --   5.76881012E+01  8.32359460E+00 -2.33183002E+00  6.27737221E+00
  17   17   10     O    8   --   6.21178958E+01  8.24511601E+00 -1.52681508E+00  6.26837691E+00
  18   18   11     O    8   --   6.04368632E+01  8.23385626E+00 -1.96916528E+00  6.26583717E+00
  19   19   12     O    8   --   6.05236372E+01  8.23629005E+00 -1.93878604E+00  6.26723667E+00
  20   20   12     O    8   --   6.05235904E+01  8.25578924E+00 -1.96071429E+00  6.26728126E+00
  21   21   7      O    8   --   5.48405099E+01  8.24785010E+00 -2.07750982E+00  6.28760181E+00
  22   22   6      O    8   --   6.17796317E+01  8.24078538E+00 -1.49624539E+00  6.26734794E+00
  23   23   3      O    8   --   5.75862528E+01  8.31297359E+00 -2.32944379E+00  6.27707750E+00
  24   24   11     O    8   --   6.04368661E+01  8.22782066E+00 -1.96542745E+00  6.26588394E+00
  25   25   13     V    23  --   1.30666576E+02  2.37416662E+01  4.48928260E+00  1.24964979E+01
  26   26   14     V    23  --   1.29815720E+02  2.24519010E+01  4.52641096E+00  1.24984304E+01
  27   27   14     V    23  --   1.29815671E+02  2.19027861E+01  4.53636559E+00  1.24984186E+01
  28   28   13     V    23  --   1.30666622E+02  2.82937253E+01  4.41892439E+00  1.24964987E+01
  29   29   15     Ta   73  --   1.56254469E+02  7.52875413E+01  6.10574841E+00  1.23138854E+01
  30   30   16     Ta   73  --   1.55966218E+02  7.06533694E+01  6.09428448E+00  1.23158674E+01
  31   31   16     Ta   73  --   1.55966186E+02  7.01932417E+01  6.10026552E+00  1.23158624E+01
  32   32   15     Ta   73  --   1.56254478E+02  7.52884339E+01  6.10565432E+00  1.23138784E+01
  33   33   17     Au   79  --   1.32350654E+02  3.51153545E+02  6.16998401E-01  1.87577555E+01
  34   34   18     Au   79  --   1.32988028E+02  7.29635473E+01  6.95923389E-01  1.87513296E+01
  35   35   19     Au   79  --   1.32043239E+02  2.54432043E+02  4.42384977E-01  1.87571286E+01
  36   36   20     Au   79  --   1.31870088E+02  7.98900548E+01  5.12734537E-01  1.87530318E+01
  37   37   20     Au   79  --   1.31870138E+02  7.42881413E+01  5.11229696E-01  1.87530359E+01
  38   38   18     Au   79  --   1.32988051E+02  7.55918368E+01  6.94771628E-01  1.87513290E+01
  39   39   21     Au   79  --   1.32145151E+02  2.44225468E+02  4.39074620E-01  1.87573817E+01
  40   40   17     Au   79  --   1.32350633E+02  8.16443196E+01  5.95851701E-01  1.87577517E+01
------------------------------------------------------------------------------------------------
  Sum                            3.61090858E+03  1.82076220E+03  2.18381878E-08  4.00000000E+02
```

critic2 took 14.6 s, reading the grids included, with 16 threads (Intel(R) Xeon(R) Processor).

| Element | Valence | Mean N | Hirshfeld charge (e) | Bader charge (e) |
| --- | --- | --- | --- | --- |
| Ta | 13 | 12.315 | +0.685 | +2.954 |
| V | 13 | 12.497 | +0.503 | +2.214 |
| Au | 19 | 18.755 | +0.245 | +0.489 |
| O | 6 | 6.280 | -0.280 | -1.024 |

The nominal charges are oxidation states that were assumed with the composition, and not calculated, so they need not be this structure's. Against them the mean Bader charges are Ta +2.95 for +5 (59%), V +2.21 for +5 (44%), Au +0.49 for +1 (49%) and O -1.02 for -2 (51%).

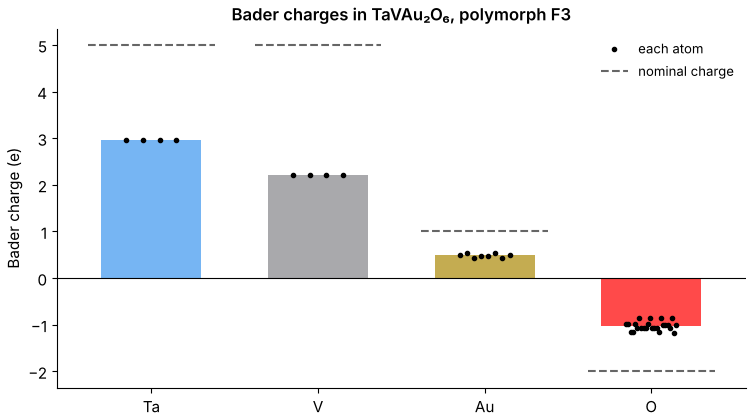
The Bader charge of each atom (dots) and each element's mean (bars), with the assumed nominal charges (dashed).

Neighbours are pairs with no third atom in the sphere that they span, and within 1.2 times either atom's nearest distance, with each distance scaled by the two covalent radii. A contact with under a fifth of the density of the densest one between the same elements is left out, as is one whose line dips twice. Along each pair's straight line the density of all electrons was interpolated, and its least value found. That lies close to the bond critical point of an unbent bond. It is low where closed shells touch, and higher where electrons are shared. Its place divides the distance into two radii.

| Pair | Distance (Å) | In the cell | Least density (e/Å³) | First radius (Å) | Second radius (Å) |
| --- | --- | --- | --- | --- | --- |
| V1–O6 | 1.671 | 2 | 1.521 | 0.85 | 0.82 |
| V1–O12 | 1.671 | 2 | 1.500 | 0.85 | 0.82 |
| V2–O11 | 1.672 | 2 | 1.497 | 0.85 | 0.82 |
| V2–O10 | 1.673 | 2 | 1.516 | 0.85 | 0.82 |
| V2–O8 | 1.784 | 2 | 1.107 | 0.91 | 0.87 |
| V1–O9 | 1.789 | 2 | 1.095 | 0.91 | 0.88 |
| V1–O5 | 1.790 | 2 | 1.092 | 0.91 | 0.88 |
| V2–O7 | 1.793 | 2 | 1.084 | 0.91 | 0.88 |
| Ta2–O2 | 1.813 | 2 | 1.335 | 0.96 | 0.85 |
| Ta1–O1 | 1.821 | 2 | 1.309 | 0.97 | 0.86 |
| Ta1–O3 | 1.908 | 2 | 1.047 | 1.01 | 0.90 |
| Ta1–O4 | 1.911 | 2 | 1.039 | 1.01 | 0.90 |
| Ta2–O4 | 1.912 | 2 | 1.036 | 1.01 | 0.90 |
| Ta2–O3 | 1.914 | 2 | 1.032 | 1.01 | 0.90 |
| Ta2–O11 | 2.117 | 2 | 0.625 | 1.10 | 1.02 |
| Ta1–O12 | 2.129 | 2 | 0.605 | 1.11 | 1.02 |
| Ta1–O7 | 2.134 | 2 | 0.599 | 1.11 | 1.02 |
| Ta1–O8 | 2.135 | 2 | 0.596 | 1.11 | 1.02 |
| Ta2–O5 | 2.139 | 2 | 0.593 | 1.11 | 1.03 |
| Ta2–O9 | 2.141 | 2 | 0.589 | 1.11 | 1.03 |
| Au2–O2 | 1.982 | 2 | 0.888 | 1.05 | 0.93 |
| Au2–O6 | 2.006 | 2 | 0.839 | 1.06 | 0.94 |
| Au1–O1 | 2.010 | 2 | 0.837 | 1.07 | 0.94 |
| Au4–O10 | 2.042 | 2 | 0.778 | 1.10 | 0.94 |
| Au1–O7 | 2.087 | 2 | 0.698 | 1.11 | 0.98 |
| Au4–O8 | 2.094 | 2 | 0.688 | 1.11 | 0.98 |
| Au3–O9 | 2.135 | 2 | 0.630 | 1.13 | 1.00 |
| Au5–O5 | 2.139 | 2 | 0.625 | 1.13 | 1.01 |
| Au1–Au4 | 2.890 | 2 | 0.274 | 1.45 | 1.45 |
| Au3–Au5 | 2.903 | 2 | 0.269 | 1.45 | 1.45 |
| Au2–Au2 | 2.905 | 2 | 0.267 | 1.45 | 1.45 |
| Au1–Au4 | 2.919 | 2 | 0.262 | 1.46 | 1.46 |
| Au1–Au4 | 2.944 | 2 | 0.247 | 1.47 | 1.47 |
| Au2–Au5 | 3.016 | 2 | 0.215 | 1.51 | 1.51 |
| Au2–Au3 | 3.017 | 2 | 0.215 | 1.51 | 1.51 |
| Au1–Au1 | 3.018 | 2 | 0.215 | 1.51 | 1.51 |
| Au2–Au5 | 3.029 | 2 | 0.212 | 1.51 | 1.51 |
| Au2–Au3 | 3.029 | 2 | 0.212 | 1.51 | 1.51 |
| Au4–Au4 | 3.034 | 2 | 0.211 | 1.52 | 1.52 |
| Au1–Au4 | 3.109 | 2 | 0.182 | 1.55 | 1.55 |

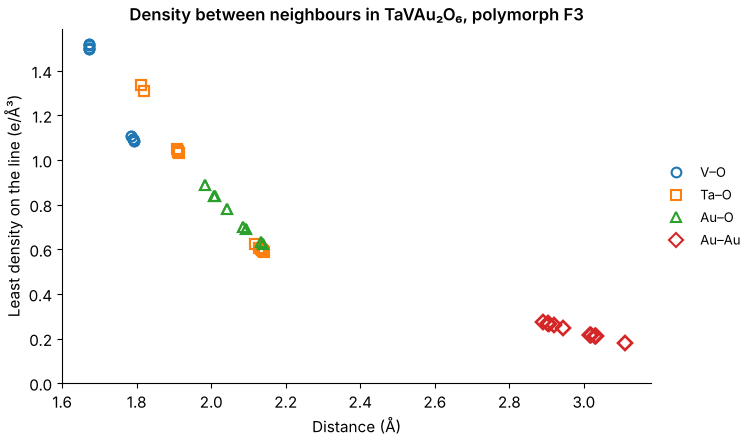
The least electron density on the straight line between each pair of neighbours, against their distance.

This is the density in e/Å³ along the densest contact of each pair of elements, against the share of the way from the first atom to the second.

| Share | V–O, 1.67 Å | Ta–O, 1.81 Å | Au–O, 1.98 Å | Au–Au, 2.89 Å |
| --- | --- | --- | --- | --- |
| 0.15 | 22.7 | 132 | 85.4 | 18.8 |
| 0.20 | 12.7 | 41.2 | 25.4 | 7.92 |
| 0.25 | 9.54 | 16.1 | 12.6 | 3.45 |
| 0.30 | 6.32 | 8.27 | 6.76 | 1.58 |
| 0.35 | 3.93 | 4.71 | 3.6 | 0.792 |
| 0.40 | 2.5 | 2.8 | 1.99 | 0.453 |
| 0.45 | 1.79 | 1.82 | 1.24 | 0.312 |
| 0.50 | 1.53 | 1.4 | 0.936 | 0.274 |
| 0.55 | 1.6 | 1.35 | 0.898 | 0.311 |
| 0.60 | 1.92 | 1.58 | 1.06 | 0.452 |
| 0.65 | 2.49 | 2.06 | 1.43 | 0.792 |
| 0.70 | 3.35 | 2.84 | 2.06 | 1.58 |
| 0.75 | 4.52 | 3.98 | 3.04 | 3.47 |
| 0.80 | 5.95 | 5.44 | 4.42 | 7.96 |
| 0.85 | 8.06 | 7.33 | 6.17 | 18.8 |

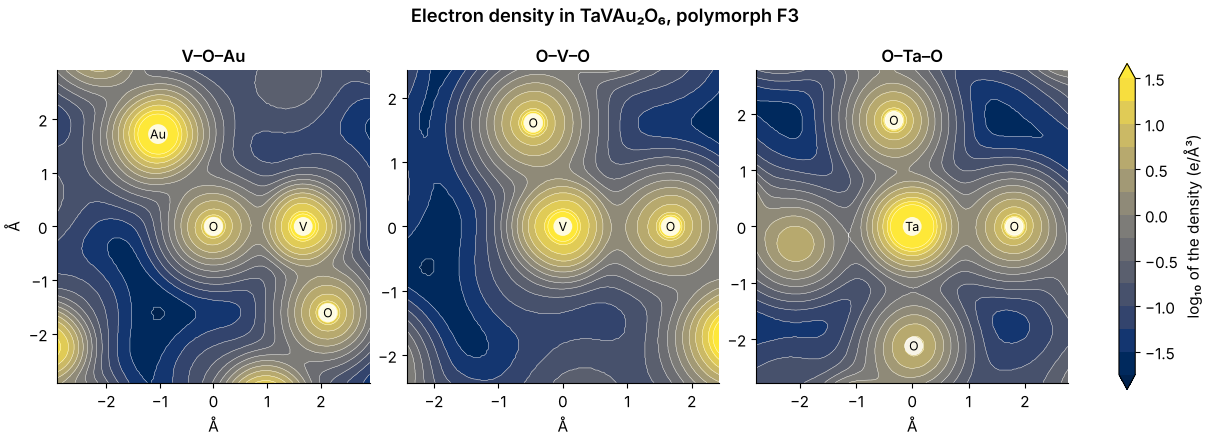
The density of all electrons in planes through V–O–Au, O–V–O and O–Ta–O, with contours a quarter of a decade apart. Atoms within 0.35 Å of a plane are labelled.

The electron localisation function, ELF, is near 1 where electrons pair, 0.5 in a uniform gas, and near 0 between closed shells. It was found from the smooth valence orbitals on a grid of 32×36×108 points, so it is only qualitative near a nucleus, and means nothing inside the cores. These are its values along the same lines.

| Share | V–O | Ta–O | Au–O | Au–Au |
| --- | --- | --- | --- | --- |
| 0.25 | 0.73 | 0.84 | 0.59 | 0.54 |
| 0.30 | 0.71 | 0.81 | 0.53 | 0.45 |
| 0.35 | 0.60 | 0.72 | 0.42 | 0.37 |
| 0.40 | 0.44 | 0.54 | 0.30 | 0.29 |
| 0.45 | 0.31 | 0.35 | 0.21 | 0.21 |
| 0.50 | 0.33 | 0.27 | 0.19 | 0.18 |
| 0.55 | 0.47 | 0.35 | 0.29 | 0.21 |
| 0.60 | 0.66 | 0.56 | 0.54 | 0.28 |
| 0.65 | 0.77 | 0.74 | 0.76 | 0.37 |
| 0.70 | 0.80 | 0.80 | 0.82 | 0.45 |
| 0.75 | 0.76 | 0.78 | 0.81 | 0.54 |

| Pair | Mean ELF where the density is least |
| --- | --- |
| V–O | 0.32 |
| Ta–O | 0.24 |
| Au–O | 0.22 |
| Au–Au | 0.16 |

Its maxima above 0.6 that lie over 0.45 Å from every nucleus mark bonding pairs, lone pairs, or the closed outer shell of an anion or a cation. One this close to a heavy atom can lie inside its core. In a void with almost no density the function is unreliable. Those over 0.5 Å beyond the nearest atom's covalent radius aren't listed. This is the highest beside each site.

| Nearest site | ELF | Fractional position | Distance (Å) | Next nearest | Its distance (Å) |
| --- | --- | --- | --- | --- | --- |
| O6 | 0.88 | 0.250 0.278 0.130 | 0.60 | V1 | 2.07 |
| O10 | 0.88 | 0.219 0.167 0.620 | 0.63 | V2 | 2.20 |
| Ta1 | 0.87 | 0.125 0.667 0.694 | 0.47 | O1 | 1.65 |
| Ta2 | 0.87 | 0.438 0.806 0.194 | 0.48 | O2 | 1.60 |
| O11 | 0.87 | 0.750 0.194 0.769 | 0.62 | V2 | 2.04 |
| O12 | 0.86 | 0.625 0.667 0.731 | 0.62 | V1 | 2.03 |
| O1 | 0.86 | 0.344 0.667 0.620 | 0.59 | Ta1 | 2.15 |
| O2 | 0.86 | 0.156 0.750 0.130 | 0.59 | Ta2 | 2.07 |
| O8 | 0.86 | 0.219 0.167 0.361 | 0.58 | Ta1 | 1.56 |
| O7 | 0.86 | 0.875 0.472 0.639 | 0.59 | Ta1 | 1.55 |
| O9 | 0.86 | 0.656 0.611 0.139 | 0.57 | Ta2 | 1.58 |
| O5 | 0.86 | 0.531 0.056 0.861 | 0.61 | Ta2 | 1.56 |
| O3 | 0.84 | 0.500 0.528 0.278 | 0.59 | Ta1 | 1.61 |
| O4 | 0.84 | 0.500 0.111 0.278 | 0.58 | Ta1 | 1.63 |
| V2 | 0.83 | 0.062 0.833 0.333 | 0.52 | O11 | 1.57 |
| V1 | 0.82 | 0.812 0.306 0.167 | 0.46 | O12 | 1.55 |
| Au2 | 0.65 | 0.219 0.750 0.019 | 0.52 | O2 | 1.69 |
| Au1 | 0.64 | 0.281 0.667 0.519 | 0.52 | O1 | 1.70 |
| Au4 | 0.64 | 0.281 0.083 0.472 | 0.53 | O8 | 1.75 |
| Au3 | 0.64 | 0.688 0.556 0.019 | 0.52 | O9 | 1.85 |
| Au5 | 0.64 | 0.656 0.056 0.981 | 0.52 | O5 | 1.86 |

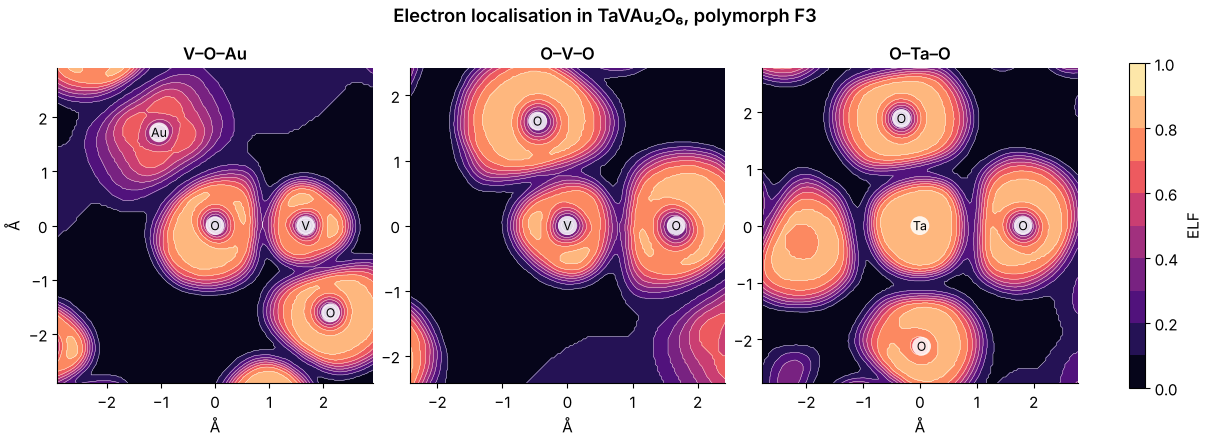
The electron localisation function of the valence electrons in planes through V–O–Au, O–V–O and O–Ta–O. Atoms within 0.35 Å of a plane are labelled, and values inside their cores mean nothing. Any specks or ragged edges where the density is low are numerical noise.

VASP averages an electron's electrostatic energy in the smooth density over a small sphere round each nucleus. Between atoms of one element, a lower energy tends to bind the core electrons more tightly. It isn't a core level, which also feels exchange and correlation, and the true shape of the atom's own shells inside its sphere. So calculated core levels can split by more or less. These are VASP's values in eV, with the atoms in order of atomic number.

```
 average (electrostatic) potential at core
       1-119.0364       2-119.0856       3-119.1268       4-119.1259       5-119.0369
       6-119.7051       7-119.6972       8-119.7630       9-119.7791      10-119.7087
      11-119.0860      12-119.6471      13-119.7785      14-119.7083      15-119.7047
      16-119.1259      17-119.6463      18-119.4320      19-119.4000      20-119.3992
      21-119.7636      22-119.6980      23-119.1268      24-119.4312      25-103.0599
      26-103.0642      27-103.0647      28-103.0604      29 -96.2679      30 -96.2544
      31 -96.2548      32 -96.2682      33 -94.3141      34 -94.4072      35 -94.2473
      36 -94.2923      37 -94.2923      38 -94.4073      39 -94.2365      40 -94.3140
```

| Site | Energy at the core (eV) | Below the element's mean (eV) | Madelung potential of the Bader charges (V) | Of the nominal charges (V) |
| --- | --- | --- | --- | --- |
| Ta1 | -96.268 | +0.01 | -29.97 | -52.78 |
| Ta2 | -96.255 | -0.01 | -29.95 | -52.74 |
| V1 | -103.060 | 0.00 | -24.73 | -53.22 |
| V2 | -103.064 | 0.00 | -24.62 | -53.04 |
| Au1 | -94.314 | 0.00 | -5.66 | -11.00 |
| Au2 | -94.407 | +0.09 | -6.29 | -12.33 |
| Au3 | -94.247 | -0.07 | -4.47 | -8.88 |
| Au4 | -94.292 | -0.02 | -4.90 | -9.69 |
| Au5 | -94.237 | -0.08 | -4.46 | -8.85 |
| O1 | -119.037 | -0.42 | +11.47 | +21.14 |
| O2 | -119.086 | -0.37 | +11.49 | +20.90 |
| O3 | -119.127 | -0.33 | +15.95 | +26.05 |
| O4 | -119.126 | -0.33 | +15.95 | +26.08 |
| O5 | -119.705 | +0.25 | +13.82 | +27.26 |
| O6 | -119.698 | +0.24 | +10.49 | +24.56 |
| O7 | -119.763 | +0.30 | +13.89 | +27.18 |
| O8 | -119.779 | +0.32 | +13.91 | +27.37 |
| O9 | -119.708 | +0.25 | +13.78 | +27.23 |
| O10 | -119.647 | +0.19 | +10.50 | +24.94 |
| O11 | -119.432 | -0.03 | +13.46 | +27.67 |
| O12 | -119.400 | -0.06 | +13.35 | +27.46 |

The Madelung potentials are Ewald sums over point charges at the other nuclei. A higher one binds electrons more tightly, but it leaves out the atom's own charge and the shapes of its neighbours, so it need not follow small shifts. Their energy, E = ½ Σ qV, is -11.52 eV per atom with the Bader charges and -42.91 with the nominal ones.

## Thermal expansion and heat capacity of polymorph F3

The phonons here are calculated in the learned interatomic potential that was used for the structure search.

A harmonic crystal doesn't expand. A real one does because its frequencies change with strain, so that straining it can lower the phonons' free energy at the cost of some elastic energy. Two routes are taken. The first expands to first order about the static structure, which gives every direction. The second finds the least of the free energy over several volumes, which also gives the bulk modulus against temperature, but it keeps the static shape of the cell at each volume. Neither includes the change of frequency that the phonons' own amplitudes bring.

Polymorph F3's values are those of ordering F3-1 (C2, 40 atoms) alone. It stands for 100% of the weight at 300 K, which is its own and that of any other orderings that weren't calculated and are assigned to it. It is periodic, so disorder among the sites isn't included.

### Polymorph F3

The ordering (C2, 40 atoms) was taken from DFT and relaxed again in the learned potential, since phonons need a structure at rest in the forces that are used. Its volume went from 13.377 to 13.253 Å³ per atom, a change of −0.9%, and the furthest that an atom moved within the cell was 0.032 Å. The conventional cell is then a = 34.725, b = 5.294 and c = 5.788 Å, with α = 90.0°, β = 94.8° and γ = 90.0°.

The force constants come from moving each of the 40 atoms of the primitive cell by ±0.02 Å along three axes, in a supercell of 2880 atoms. On a mesh of 12×10×4 wave vectors, which avoids Γ, the frequencies reach 30.51 THz and average 10.48 THz. The lowest is 0.24 THz, so none is imaginary.

The mesh's modes are spread as follows, per atom of the crystal. Each mode is divided among the elements by their shares of its kinetic energy.

| Frequency (THz) | All | O | V | Ta | Au |
| --- | --- | --- | --- | --- | --- |
| 0.00 to 1.02 | 0.0140 | 0.0018 | 0.0009 | 0.0035 | 0.0077 |
| 1.02 to 2.03 | 0.1996 | 0.0176 | 0.0064 | 0.0351 | 0.1405 |
| 2.03 to 3.05 | 0.3501 | 0.0261 | 0.0100 | 0.0612 | 0.2528 |
| 3.05 to 4.07 | 0.2193 | 0.0242 | 0.0084 | 0.0453 | 0.1413 |
| 4.07 to 5.09 | 0.1306 | 0.0650 | 0.0326 | 0.0195 | 0.0136 |
| 5.09 to 6.10 | 0.1865 | 0.1134 | 0.0414 | 0.0221 | 0.0096 |
| 6.10 to 7.12 | 0.2253 | 0.1329 | 0.0387 | 0.0464 | 0.0074 |
| 7.12 to 8.14 | 0.1833 | 0.1269 | 0.0238 | 0.0269 | 0.0058 |
| 8.14 to 9.15 | 0.1754 | 0.1517 | 0.0096 | 0.0118 | 0.0023 |
| 9.15 to 10.17 | 0.1334 | 0.1122 | 0.0146 | 0.0056 | 0.0011 |
| 10.17 to 11.19 | 0.1618 | 0.1438 | 0.0113 | 0.0047 | 0.0020 |
| 11.19 to 12.20 | 0.1186 | 0.1018 | 0.0027 | 0.0096 | 0.0046 |
| 12.20 to 13.22 | 0.0048 | 0.0044 | 0.0001 | 0.0002 | 0.0001 |
| 13.22 to 14.24 | 0.0927 | 0.0883 | 0.0031 | 0.0007 | 0.0007 |
| 14.24 to 15.26 | 0.0416 | 0.0383 | 0.0012 | 0.0002 | 0.0019 |
| 15.26 to 16.27 | 0.1543 | 0.1425 | 0.0036 | 0.0006 | 0.0075 |
| 16.27 to 17.29 | 0.0088 | 0.0081 | 0.0002 | 0.0001 | 0.0003 |
| 18.31 to 19.32 | 0.0171 | 0.0152 | 0.0017 | 0.0002 | 0.0000 |
| 19.32 to 20.34 | 0.1064 | 0.0829 | 0.0226 | 0.0007 | 0.0000 |
| 20.34 to 21.36 | 0.0760 | 0.0625 | 0.0132 | 0.0002 | 0.0001 |
| 21.36 to 22.38 | 0.0098 | 0.0084 | 0.0013 | 0.0001 | 0.0000 |
| 22.38 to 23.39 | 0.0364 | 0.0325 | 0.0031 | 0.0007 | 0.0001 |
| 23.39 to 24.41 | 0.0544 | 0.0493 | 0.0028 | 0.0021 | 0.0002 |
| 24.41 to 25.43 | 0.0752 | 0.0574 | 0.0172 | 0.0005 | 0.0001 |
| 25.43 to 26.44 | 0.1112 | 0.0915 | 0.0193 | 0.0003 | 0.0001 |
| 26.44 to 27.46 | 0.0127 | 0.0104 | 0.0021 | 0.0001 | 0.0000 |
| 27.46 to 28.48 | 0.0086 | 0.0075 | 0.0010 | 0.0002 | 0.0000 |
| 28.48 to 29.49 | 0.0667 | 0.0597 | 0.0057 | 0.0012 | 0.0002 |
| 29.49 to 30.51 | 0.0255 | 0.0237 | 0.0015 | 0.0003 | 0.0000 |

#### Heat capacity and entropy

With x = hν/kT, a mode adds k·x²eˣ/(eˣ − 1)² to the heat capacity, k[x/(eˣ − 1) − ln(1 − e⁻ˣ)] to the entropy, and hν/2 + kT ln(1 − e⁻ˣ) to the free energy. These are averaged over the mesh, and given per atom. The mean square frequency is 172.16 THz², which corresponds to a Debye temperature of (h/k)·√(5⟨ν²⟩/3) = 813 K.

| T (K) | Free energy (meV) | Energy (meV) | Entropy (k) | Cv (k) | Cv (J/(g K)) |
| --- | --- | --- | --- | --- | --- |
| 0 | 65.03 | 65.03 | 0.0000 | 0.0000 | 0.0000 |
| 30 | 64.96 | 65.23 | 0.1068 | 0.2609 | 0.0300 |
| 40 | 64.83 | 65.53 | 0.2034 | 0.4172 | 0.0481 |
| 50 | 64.60 | 65.95 | 0.3125 | 0.5644 | 0.0650 |
| 75 | 63.62 | 67.53 | 0.6057 | 0.8957 | 0.1032 |
| 100 | 61.99 | 69.77 | 0.9031 | 1.1771 | 0.1356 |
| 125 | 59.73 | 72.57 | 1.1917 | 1.4115 | 0.1626 |
| 150 | 56.87 | 75.83 | 1.4669 | 1.6068 | 0.1851 |
| 200 | 49.44 | 83.44 | 1.9732 | 1.9119 | 0.2202 |
| 250 | 39.94 | 92.19 | 2.4253 | 2.1376 | 0.2462 |
| 300 | 28.60 | 101.78 | 2.8308 | 2.3078 | 0.2658 |
| 350 | 15.60 | 112.02 | 3.1967 | 2.4373 | 0.2807 |
| 400 | 1.10 | 122.74 | 3.5289 | 2.5367 | 0.2922 |
| 450 | −14.76 | 133.85 | 3.8324 | 2.6138 | 0.3011 |
| 500 | −31.89 | 145.24 | 4.1110 | 2.6742 | 0.3080 |
| 600 | −69.50 | 168.69 | 4.6068 | 2.7608 | 0.3180 |
| 700 | −111.09 | 192.74 | 5.0370 | 2.8180 | 0.3246 |
| 800 | −156.16 | 217.20 | 5.4160 | 2.8573 | 0.3291 |
| 900 | −204.32 | 241.95 | 5.7542 | 2.8853 | 0.3324 |
| 1000 | −255.24 | 266.91 | 6.0593 | 2.9060 | 0.3347 |

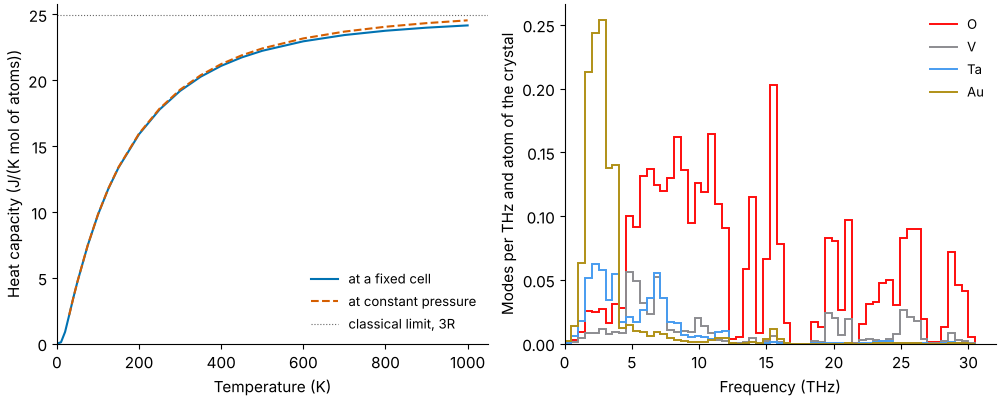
The lattice's heat capacity in F3 (left), and the density of the phonons from which it comes, divided among the elements by their shares of each mode's kinetic energy (right).

#### Stiffness

The cell was strained by ±0.6% in each of the six Voigt directions, with shears as engineering strains, and its atoms were relaxed each time. x, y and z are the Cartesian axes in which the conventional cell's unit vectors are a = (1.000, 0.000, 0.000), b = (0.000, 1.000, 0.000), c = (−0.084, 0.000, 0.996). Stresses are in GPa, and positive in tension.

| Strain | xx | yy | zz | yz | xz | xy | Energy (meV/atom) | Largest shift (Å) |
| --- | --- | --- | --- | --- | --- | --- | --- | --- |
| +xx | 1.735 | 0.294 | 0.546 | 0.000 | 0.070 | 0.000 | 0.432 | 0.026 |
| −xx | −1.779 | −0.311 | −0.573 | 0.000 | −0.074 | 0.000 | 0.440 | 0.025 |
| +yy | 0.297 | 0.455 | 0.318 | 0.000 | 0.005 | 0.000 | 0.116 | 0.015 |
| −yy | −0.308 | −0.488 | −0.336 | 0.000 | −0.004 | 0.000 | 0.121 | 0.014 |
| +zz | 0.552 | 0.321 | 1.220 | 0.000 | −0.024 | 0.000 | 0.306 | 0.013 |
| −zz | −0.566 | −0.333 | −1.259 | 0.000 | 0.026 | 0.000 | 0.312 | 0.013 |
| +yz | 0.000 | −0.003 | −0.002 | 0.286 | 0.000 | 0.001 | 0.072 | 0.009 |
| −yz | 0.000 | −0.003 | −0.002 | −0.286 | 0.000 | −0.001 | 0.072 | 0.009 |
| +xz | 0.075 | 0.004 | −0.025 | 0.000 | 0.185 | 0.000 | 0.047 | 0.011 |
| −xz | −0.070 | −0.004 | 0.025 | 0.000 | −0.184 | 0.000 | 0.047 | 0.011 |
| +xy | 0.003 | 0.000 | 0.001 | 0.001 | 0.000 | 0.191 | 0.049 | 0.010 |
| −xy | 0.003 | 0.000 | 0.001 | −0.001 | 0.000 | −0.191 | 0.049 | 0.010 |

Each column of the stiffness is the difference between two such stresses over 0.012. So C₁₁ = (1.735 − (−1.779))/0.012 = 292.8 GPa. Making the matrix symmetric and giving it the relaxed structure's symmetry changes no entry by more than 0.1 GPa.

| C (GPa) | xx | yy | zz | yz | xz | xy |
| --- | --- | --- | --- | --- | --- | --- |
| xx | 292.8 | 50.4 | 93.2 | 0.0 | 12.1 | 0.0 |
| yy | 50.4 | 78.6 | 54.5 | 0.0 | 0.7 | 0.0 |
| zz | 93.2 | 54.5 | 206.6 | 0.0 | −4.2 | 0.0 |
| yz | 0.0 | 0.0 | 0.0 | 47.7 | 0.0 | 0.1 |
| xz | 12.1 | 0.7 | −4.2 | 0.0 | 30.8 | 0.0 |
| xy | 0.0 | 0.0 | 0.0 | 0.1 | 0.0 | 31.9 |

Its least eigenvalue is 29.7 GPa, so it resists every strain. Its inverse is the compliance S, and one over the sum of S's upper left nine entries is the static bulk modulus under even pressure, 73.8 GPa.

#### Grüneisen parameters

The force constants were calculated again in each of the twelve strained cells. A mode with eigenvector e and angular frequency ω then has γᵢ = −⟨e|∂D/∂εᵢ|e⟩/(2ω²) = −∂ln ω/∂εᵢ, where D is the dynamical matrix, and its volume parameter is the mean of γ along x, y and z. The optical modes at Γ are these. Each tensor is given the relaxed structure's symmetry, since a supercell can have less. Modes within 0.005 THz share their mean. No separate long-range electric term is added to the phonons, so the splitting of longitudinal from transverse optical modes is missing at Γ and rough near it.

| Mode | THz | Mostly | γ xx | γ yy | γ zz | γ volume |
| --- | --- | --- | --- | --- | --- | --- |
| 4 | 0.98 | Ta 62% | −4.66 | −0.25 | −0.50 | −1.80 |
| 5 | 1.09 | Ta 57% | −5.47 | −1.01 | −1.27 | −2.58 |
| 6 | 1.22 | Au 90% | 0.85 | −0.04 | −0.54 | 0.09 |
| 7 | 1.35 | Au 94% | 0.87 | 0.22 | 0.12 | 0.40 |
| 8 | 1.66 | Au 91% | 2.00 | 7.50 | 0.94 | 3.48 |
| 9 | 1.82 | Au 66% | 1.80 | 0.75 | −0.10 | 0.82 |
| 10 | 1.85 | Au 92% | −0.03 | 4.28 | −0.66 | 1.20 |
| 11 | 2.02 | Au 56% | 0.54 | 1.62 | 0.50 | 0.89 |
| 12 | 2.17 | Au 95% | 0.58 | 4.43 | 0.49 | 1.83 |
| 13 | 2.21 | Au 89% | 0.41 | 3.25 | 0.78 | 1.48 |
| 14 | 2.25 | Au 85% | 0.14 | 3.12 | 0.35 | 1.20 |
| 15 | 2.47 | Au 80% | 0.10 | 1.37 | 0.02 | 0.49 |
| 16 | 2.47 | Au 95% | 0.10 | 1.37 | 0.02 | 0.49 |
| 17 | 2.59 | Au 74% | 0.84 | 0.09 | −0.25 | 0.22 |
| 18 | 2.73 | Au 59% | 0.50 | 0.13 | −0.34 | 0.10 |
| 19 | 2.73 | Au 76% | 0.50 | 0.13 | −0.34 | 0.10 |
| 20 | 2.82 | Au 59% | −0.15 | 0.42 | −0.15 | 0.04 |
| 21 | 3.01 | Au 67% | 0.25 | 0.77 | −0.10 | 0.31 |
| 22 | 3.02 | Au 79% | 0.94 | 0.22 | 0.14 | 0.43 |
| 23 | 3.10 | Au 48% | −0.86 | 1.01 | −0.42 | −0.09 |
| 24 | 3.27 | Au 86% | 0.50 | 3.90 | 1.51 | 1.97 |
| 25 | 3.29 | Au 77% | 0.12 | 3.39 | 1.51 | 1.67 |
| 26 | 3.73 | Au 99% | 0.74 | 0.61 | 5.83 | 2.39 |
| 27 | 3.73 | Au 92% | 0.24 | 0.73 | 5.36 | 2.11 |
| 28 | 3.75 | Au 94% | 0.28 | 0.85 | 5.70 | 2.27 |
| 29 | 3.79 | Au 97% | −0.06 | 0.61 | 4.98 | 1.84 |
| 30 | 3.86 | Ta 39% | −1.10 | −0.05 | −1.04 | −0.73 |
| 31 | 4.13 | O 73% | −1.75 | 1.05 | −2.67 | −1.12 |
| 32 | 4.17 | O 39% | −0.60 | 0.05 | −1.49 | −0.68 |
| 33 | 4.25 | O 54% | −0.84 | 0.43 | −2.11 | −0.84 |
| 34 | 4.38 | O 60% | 0.35 | 0.37 | 0.60 | 0.44 |
| 35 | 4.67 | O 52% | 1.19 | 0.87 | 1.80 | 1.29 |
| 36 | 4.72 | Ta 51% | −0.26 | 0.14 | −0.11 | −0.08 |
| 37 | 5.07 | O 53% | −0.59 | 0.27 | −0.51 | −0.28 |
| 38 | 5.08 | O 64% | −0.15 | 0.37 | −1.05 | −0.28 |
| 39 | 5.18 | O 47% | −0.54 | 0.30 | −0.06 | −0.10 |
| 40 | 5.21 | O 79% | −0.19 | 0.62 | −1.31 | −0.29 |
| 41 | 5.29 | O 55% | 0.61 | 0.25 | 0.19 | 0.35 |
| 42 | 5.49 | V 43% | 0.18 | 0.38 | −0.03 | 0.17 |
| 43 | 5.50 | O 70% | 0.18 | 0.38 | −0.03 | 0.17 |
| 44 | 5.61 | V 39% | −0.21 | 0.11 | 0.24 | 0.05 |
| 45 | 5.86 | O 91% | −0.41 | 0.40 | −1.49 | −0.50 |
| 46 | 6.07 | O 89% | 0.05 | 0.69 | −1.02 | −0.09 |
| 47 | 6.41 | O 83% | 0.72 | 0.31 | −0.58 | 0.15 |
| 48 | 6.48 | Ta 53% | 0.42 | 0.06 | 0.48 | 0.32 |
| 49 | 6.50 | O 86% | 0.95 | 0.16 | −0.82 | 0.10 |
| 50 | 6.55 | Ta 57% | 0.68 | 0.00 | 0.65 | 0.45 |
| 51 | 6.71 | O 57% | 1.56 | 0.22 | 0.23 | 0.67 |
| 52 | 6.85 | V 43% | 1.08 | −0.18 | 0.16 | 0.35 |
| 53 | 7.03 | Ta 60% | 1.15 | 0.73 | 1.64 | 1.17 |
| 54 | 7.07 | Ta 66% | 1.32 | 0.55 | 1.42 | 1.10 |
| 55 | 7.31 | V 41% | 1.69 | 0.17 | 1.48 | 1.11 |
| 56 | 7.45 | V 36% | 1.71 | 0.17 | 1.43 | 1.10 |
| 57 | 7.60 | O 85% | 0.53 | 0.35 | 0.54 | 0.48 |
| 58 | 7.77 | O 94% | −0.88 | 0.73 | 1.01 | 0.29 |
| 59 | 7.86 | O 68% | 0.22 | 0.28 | −0.33 | 0.06 |
| 60 | 7.95 | O 85% | −0.53 | 0.17 | −0.77 | −0.38 |
| 61 | 8.00 | O 89% | −0.06 | 0.42 | 0.77 | 0.38 |
| 62 | 8.14 | O 96% | −1.19 | 0.55 | 0.64 | 0.00 |
| 63 | 8.50 | O 84% | −0.91 | −0.22 | 0.35 | −0.26 |
| 64 | 8.66 | O 90% | −1.15 | −0.20 | 0.37 | −0.33 |
| 65 | 8.87 | O 86% | −0.52 | 0.19 | 0.75 | 0.14 |
| 66 | 9.18 | O 92% | −0.59 | 0.26 | 0.93 | 0.20 |
| 67 | 9.43 | O 84% | −0.67 | −0.19 | 0.26 | −0.20 |
| 68 | 9.52 | O 90% | −0.46 | −0.18 | 0.59 | −0.02 |
| 69 | 9.59 | O 69% | −0.46 | −0.14 | −1.31 | −0.64 |
| 70 | 9.71 | O 74% | −0.62 | −0.16 | −0.99 | −0.59 |
| 71 | 10.01 | O 95% | −0.30 | 0.32 | 0.05 | 0.02 |
| 72 | 10.12 | O 98% | −0.21 | 0.34 | 0.25 | 0.13 |
| 73 | 10.44 | O 78% | −0.07 | 0.27 | 0.01 | 0.07 |
| 74 | 10.45 | O 96% | 0.97 | 1.08 | 0.50 | 0.85 |
| 75 | 10.55 | O 75% | −0.04 | 0.27 | −0.09 | 0.05 |
| 76 | 10.60 | O 93% | −0.15 | 0.06 | 0.26 | 0.06 |
| 77 | 10.73 | O 94% | 0.40 | 0.34 | 0.44 | 0.39 |
| 78 | 10.89 | O 93% | 1.38 | 0.93 | 0.34 | 0.88 |
| 79 | 11.15 | O 93% | 1.18 | 1.14 | 0.44 | 0.92 |
| 80 | 11.41 | O 84% | 1.76 | 0.65 | 0.55 | 0.99 |
| 81 | 11.56 | O 83% | 1.07 | 0.83 | 0.29 | 0.73 |
| 82 | 11.56 | O 89% | 1.07 | 0.83 | 0.29 | 0.73 |
| 83 | 11.78 | O 90% | 1.13 | 0.60 | 0.37 | 0.70 |
| 84 | 12.05 | O 89% | 0.76 | 0.73 | 0.34 | 0.61 |
| 85 | 13.30 | O 97% | 5.13 | 0.56 | 0.67 | 2.12 |
| 86 | 13.85 | O 95% | 2.29 | −0.03 | −0.01 | 0.75 |
| 87 | 14.18 | O 92% | 2.39 | 0.19 | 0.24 | 0.94 |
| 88 | 14.52 | O 95% | 3.80 | 0.20 | 0.83 | 1.61 |
| 89 | 15.17 | O 95% | 3.86 | 0.69 | 0.96 | 1.83 |
| 90 | 15.25 | O 88% | 2.85 | 0.40 | 0.54 | 1.26 |
| 91 | 15.53 | O 89% | 2.68 | 0.46 | 0.70 | 1.28 |
| 92 | 15.63 | O 93% | 3.36 | 0.58 | 1.26 | 1.73 |
| 93 | 15.70 | O 94% | 2.67 | 0.33 | 0.39 | 1.13 |
| 94 | 15.72 | O 94% | 2.99 | 0.46 | 0.61 | 1.35 |
| 95 | 16.42 | O 96% | 2.85 | 0.43 | 0.92 | 1.40 |
| 96 | 16.44 | O 92% | 2.67 | 0.42 | 0.87 | 1.32 |
| 97 | 18.35 | O 88% | 2.02 | 0.73 | 1.63 | 1.46 |
| 98 | 18.39 | O 89% | 2.05 | 0.72 | 1.73 | 1.50 |
| 99 | 19.61 | O 71% | 0.99 | 0.48 | 1.00 | 0.82 |
| 100 | 19.75 | O 70% | 0.84 | 0.50 | 0.93 | 0.76 |
| 101 | 20.15 | O 77% | 0.99 | 0.50 | 1.20 | 0.89 |
| 102 | 20.18 | O 76% | 0.95 | 0.46 | 1.13 | 0.85 |
| 103 | 20.79 | O 84% | 0.58 | 0.26 | 1.40 | 0.74 |
| 104 | 20.82 | O 84% | 0.63 | 0.27 | 1.36 | 0.75 |
| 105 | 21.89 | O 84% | 0.45 | 0.25 | 1.23 | 0.64 |
| 106 | 21.98 | O 84% | 0.44 | 0.22 | 1.15 | 0.61 |
| 107 | 23.68 | O 92% | 1.32 | −0.01 | 0.46 | 0.59 |
| 108 | 24.17 | O 85% | 1.20 | 0.08 | 0.60 | 0.63 |
| 109 | 24.81 | O 82% | 0.96 | −0.15 | 0.28 | 0.36 |
| 110 | 24.91 | O 80% | 0.99 | −0.09 | 0.42 | 0.44 |
| 111 | 25.14 | O 71% | 0.69 | −0.04 | 0.40 | 0.35 |
| 112 | 25.69 | O 85% | 0.35 | −0.03 | 0.14 | 0.15 |
| 113 | 25.76 | O 86% | 0.48 | −0.06 | 0.19 | 0.20 |
| 114 | 26.16 | O 86% | 0.37 | −0.20 | 0.05 | 0.07 |
| 115 | 26.20 | O 85% | 0.35 | −0.22 | 0.03 | 0.05 |
| 116 | 27.66 | O 88% | 0.70 | −0.10 | 0.09 | 0.23 |
| 117 | 28.66 | O 86% | 0.54 | −0.12 | 0.12 | 0.18 |
| 118 | 28.70 | O 85% | 0.64 | −0.03 | 0.22 | 0.28 |
| 119 | 29.78 | O 93% | 0.84 | 0.13 | 0.70 | 0.56 |
| 120 | 30.58 | O 87% | 0.66 | 0.18 | 0.75 | 0.53 |

Over the whole mesh, with the branches numbered by frequency at each wave vector:

| Branch | Range (THz) | Mean γ | Its standard deviation | Heat capacity at 300 K (k) | Mostly |
| --- | --- | --- | --- | --- | --- |
| 1 | 0.24 to 1.76 | 1.43 | 0.75 | 0.996 | Au 68% |
| 2 | 0.31 to 1.80 | 1.02 | 0.61 | 0.996 | Au 67% |
| 3 | 0.53 to 1.84 | 1.10 | 0.62 | 0.995 | Au 73% |
| 4 | 0.79 to 1.87 | 1.22 | 0.80 | 0.995 | Au 69% |
| 5 | 1.04 to 1.95 | 1.08 | 0.67 | 0.994 | Au 69% |
| 6 | 1.30 to 2.03 | 1.03 | 0.58 | 0.993 | Au 67% |
| 7 | 1.42 to 2.08 | 1.19 | 0.60 | 0.992 | Au 69% |
| 8 | 1.66 to 2.15 | 1.22 | 0.66 | 0.992 | Au 69% |
| 9 | 1.78 to 2.37 | 1.04 | 0.42 | 0.991 | Au 69% |
| 10 | 1.86 to 2.44 | 1.14 | 0.33 | 0.990 | Au 71% |
| 11 | 1.90 to 2.54 | 1.20 | 0.34 | 0.990 | Au 74% |
| 12 | 1.95 to 2.57 | 1.33 | 0.40 | 0.989 | Au 78% |
| 13 | 2.16 to 2.63 | 1.15 | 0.40 | 0.988 | Au 71% |
| 14 | 2.20 to 2.66 | 1.11 | 0.44 | 0.988 | Au 71% |
| 15 | 2.32 to 2.77 | 0.91 | 0.42 | 0.987 | Au 74% |
| 16 | 2.36 to 2.78 | 0.82 | 0.43 | 0.986 | Au 71% |
| 17 | 2.41 to 2.80 | 0.73 | 0.47 | 0.986 | Au 68% |
| 18 | 2.48 to 2.85 | 0.88 | 0.59 | 0.985 | Au 70% |
| 19 | 2.58 to 2.94 | 0.85 | 0.62 | 0.984 | Au 71% |
| 20 | 2.71 to 2.98 | 0.88 | 0.54 | 0.983 | Au 75% |
| 21 | 2.77 to 3.01 | 0.93 | 0.56 | 0.982 | Au 73% |
| 22 | 2.82 to 3.10 | 1.25 | 0.77 | 0.981 | Au 79% |
| 23 | 2.94 to 3.18 | 1.20 | 0.60 | 0.980 | Au 66% |
| 24 | 2.98 to 3.38 | 1.11 | 0.76 | 0.979 | Au 62% |
| 25 | 3.09 to 3.62 | 0.72 | 1.01 | 0.976 | Au 60% |
| 26 | 3.13 to 3.76 | 1.40 | 0.87 | 0.974 | Au 77% |
| 27 | 3.21 to 3.82 | 1.86 | 0.47 | 0.974 | Au 88% |
| 28 | 3.24 to 3.85 | 1.85 | 0.48 | 0.973 | Au 90% |
| 29 | 3.47 to 3.86 | 0.84 | 1.15 | 0.971 | Au 65% |
| 30 | 3.51 to 3.92 | 0.21 | 0.99 | 0.970 | Au 51% |
| 31 | 3.75 to 4.15 | −0.55 | 0.22 | 0.967 | Ta 37% |
| 32 | 3.79 to 4.37 | −0.50 | 0.17 | 0.965 | Ta 40% |
| 33 | 4.24 to 4.74 | −0.02 | 0.30 | 0.957 | O 51% |
| 34 | 4.41 to 4.92 | −0.07 | 0.32 | 0.954 | O 54% |
| 35 | 4.56 to 5.02 | −0.02 | 0.38 | 0.951 | O 53% |
| 36 | 4.67 to 5.13 | 0.10 | 0.37 | 0.949 | O 50% |
| 37 | 4.88 to 5.72 | 0.30 | 0.29 | 0.944 | O 57% |
| 38 | 5.02 to 5.77 | 0.24 | 0.23 | 0.942 | O 54% |
| 39 | 5.08 to 5.88 | 0.28 | 0.23 | 0.940 | O 58% |
| 40 | 5.26 to 5.93 | 0.17 | 0.24 | 0.937 | O 61% |
| 41 | 5.37 to 6.03 | 0.30 | 0.21 | 0.934 | O 54% |
| 42 | 5.46 to 6.07 | 0.26 | 0.26 | 0.932 | O 56% |
| 43 | 5.52 to 6.17 | 0.25 | 0.19 | 0.930 | O 60% |
| 44 | 5.60 to 6.27 | 0.29 | 0.18 | 0.926 | O 71% |
| 45 | 5.80 to 6.47 | 0.21 | 0.27 | 0.923 | O 73% |
| 46 | 6.00 to 6.53 | 0.24 | 0.26 | 0.920 | O 73% |
| 47 | 6.23 to 6.63 | 0.22 | 0.25 | 0.915 | O 73% |
| 48 | 6.30 to 6.76 | 0.24 | 0.26 | 0.914 | O 70% |
| 49 | 6.50 to 6.90 | 0.39 | 0.18 | 0.910 | O 55% |
| 50 | 6.56 to 6.95 | 0.45 | 0.15 | 0.909 | O 49% |
| 51 | 6.68 to 7.02 | 0.40 | 0.16 | 0.906 | O 52% |
| 52 | 6.75 to 7.11 | 0.47 | 0.17 | 0.903 | O 50% |
| 53 | 6.83 to 7.19 | 0.59 | 0.25 | 0.900 | O 51% |
| 54 | 6.96 to 7.27 | 0.64 | 0.22 | 0.898 | O 49% |
| 55 | 7.15 to 7.50 | 0.54 | 0.27 | 0.894 | O 55% |
| 56 | 7.27 to 7.55 | 0.62 | 0.27 | 0.891 | O 52% |
| 57 | 7.43 to 7.92 | 0.19 | 0.15 | 0.885 | O 80% |
| 58 | 7.52 to 8.00 | 0.11 | 0.12 | 0.883 | O 84% |
| 59 | 7.70 to 8.13 | 0.24 | 0.21 | 0.877 | O 76% |
| 60 | 7.84 to 8.20 | 0.13 | 0.18 | 0.874 | O 78% |
| 61 | 8.01 to 8.29 | 0.16 | 0.22 | 0.869 | O 84% |
| 62 | 8.12 to 8.36 | 0.13 | 0.22 | 0.867 | O 87% |
| 63 | 8.29 to 8.63 | −0.07 | 0.16 | 0.861 | O 84% |
| 64 | 8.39 to 8.78 | −0.03 | 0.16 | 0.858 | O 85% |
| 65 | 8.50 to 8.99 | −0.02 | 0.13 | 0.852 | O 87% |
| 66 | 8.59 to 9.19 | −0.01 | 0.12 | 0.849 | O 88% |
| 67 | 8.66 to 9.45 | −0.04 | 0.13 | 0.843 | O 89% |
| 68 | 8.75 to 9.49 | −0.02 | 0.16 | 0.840 | O 89% |
| 69 | 9.26 to 9.72 | −0.05 | 0.16 | 0.827 | O 83% |
| 70 | 9.38 to 9.81 | −0.07 | 0.18 | 0.825 | O 84% |
| 71 | 9.54 to 10.10 | −0.09 | 0.15 | 0.816 | O 83% |
| 72 | 9.59 to 10.17 | −0.04 | 0.14 | 0.813 | O 85% |
| 73 | 9.98 to 10.44 | 0.01 | 0.24 | 0.805 | O 85% |
| 74 | 10.05 to 10.53 | −0.04 | 0.18 | 0.803 | O 84% |
| 75 | 10.22 to 10.65 | 0.35 | 0.40 | 0.796 | O 85% |
| 76 | 10.33 to 10.85 | 0.20 | 0.29 | 0.790 | O 87% |
| 77 | 10.69 to 10.97 | 0.54 | 0.25 | 0.784 | O 91% |
| 78 | 10.78 to 11.09 | 0.61 | 0.25 | 0.780 | O 91% |
| 79 | 11.06 to 11.22 | 0.63 | 0.19 | 0.773 | O 93% |
| 80 | 11.12 to 11.47 | 0.62 | 0.19 | 0.767 | O 91% |
| 81 | 11.48 to 11.63 | 0.83 | 0.07 | 0.758 | O 86% |
| 82 | 11.57 to 11.84 | 0.85 | 0.12 | 0.754 | O 84% |
| 83 | 11.73 to 12.13 | 0.73 | 0.06 | 0.745 | O 84% |
| 84 | 11.90 to 12.26 | 0.66 | 0.07 | 0.740 | O 85% |
| 85 | 13.19 to 13.50 | 2.04 | 0.05 | 0.694 | O 97% |
| 86 | 13.48 to 13.89 | 1.38 | 0.53 | 0.678 | O 96% |
| 87 | 13.82 to 14.17 | 0.96 | 0.21 | 0.672 | O 94% |
| 88 | 13.86 to 14.49 | 1.22 | 0.33 | 0.667 | O 94% |
| 89 | 15.15 to 15.22 | 1.65 | 0.17 | 0.625 | O 93% |
| 90 | 15.19 to 15.31 | 1.28 | 0.08 | 0.623 | O 89% |
| 91 | 15.29 to 15.50 | 1.39 | 0.14 | 0.620 | O 90% |
| 92 | 15.33 to 15.69 | 1.51 | 0.22 | 0.616 | O 91% |
| 93 | 15.51 to 15.72 | 1.29 | 0.04 | 0.609 | O 93% |
| 94 | 15.52 to 15.97 | 1.34 | 0.09 | 0.608 | O 94% |
| 95 | 15.94 to 16.40 | 1.34 | 0.03 | 0.593 | O 94% |
| 96 | 15.99 to 16.51 | 1.36 | 0.04 | 0.589 | O 94% |
| 97 | 18.47 to 19.82 | 1.07 | 0.23 | 0.476 | O 82% |
| 98 | 18.49 to 19.84 | 1.11 | 0.21 | 0.474 | O 83% |
| 99 | 19.59 to 20.06 | 0.94 | 0.10 | 0.460 | O 79% |
| 100 | 19.72 to 20.09 | 0.92 | 0.13 | 0.457 | O 78% |
| 101 | 20.12 to 20.91 | 0.73 | 0.10 | 0.439 | O 77% |
| 102 | 20.14 to 20.94 | 0.74 | 0.09 | 0.437 | O 78% |
| 103 | 20.83 to 21.25 | 0.65 | 0.06 | 0.418 | O 84% |
| 104 | 20.88 to 21.45 | 0.63 | 0.05 | 0.414 | O 84% |
| 105 | 21.92 to 23.29 | 0.70 | 0.05 | 0.369 | O 88% |
| 106 | 21.99 to 23.80 | 0.67 | 0.04 | 0.362 | O 89% |
| 107 | 23.63 to 24.13 | 0.61 | 0.02 | 0.335 | O 91% |
| 108 | 23.68 to 24.27 | 0.60 | 0.03 | 0.330 | O 91% |
| 109 | 24.77 to 25.11 | 0.41 | 0.03 | 0.306 | O 78% |
| 110 | 24.83 to 25.13 | 0.43 | 0.04 | 0.305 | O 77% |
| 111 | 25.13 to 25.68 | 0.42 | 0.12 | 0.295 | O 74% |
| 112 | 25.23 to 25.77 | 0.37 | 0.14 | 0.291 | O 76% |
| 113 | 25.68 to 26.15 | 0.23 | 0.05 | 0.283 | O 84% |
| 114 | 25.74 to 26.22 | 0.20 | 0.07 | 0.280 | O 84% |
| 115 | 26.14 to 26.95 | 0.09 | 0.05 | 0.272 | O 84% |
| 116 | 26.15 to 27.56 | 0.05 | 0.05 | 0.266 | O 83% |
| 117 | 28.36 to 28.96 | 0.34 | 0.08 | 0.219 | O 88% |
| 118 | 28.37 to 29.03 | 0.35 | 0.09 | 0.219 | O 88% |
| 119 | 29.08 to 30.16 | 0.48 | 0.07 | 0.203 | O 93% |
| 120 | 29.09 to 30.51 | 0.49 | 0.06 | 0.201 | O 92% |

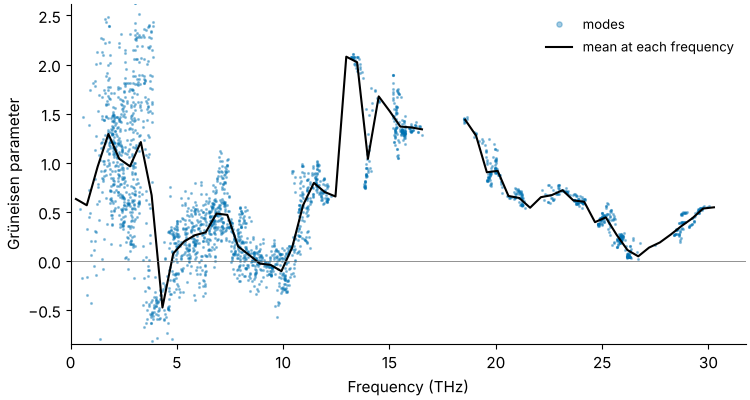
The volume Grüneisen parameters of 2,500 modes of F3 picked at random from the mesh, of which 13 lie outside the plot. A positive one softens as the crystal swells. Modes with a negative one hold 15.8% of the heat capacity at 300 K.

#### Expansion to first order

Warming at a fixed cell builds up a thermal pressure, positive in compression, whose slope with temperature is Σ c·γᵢ/V over the modes, where c is a mode's heat capacity. Letting the cell yield turns that into α = S·Σ c·γ/V. At 300 K, Cv = 2.3078 k per atom and V = 13.253 Å³ per atom, so Cv/V = 2.4042 MPa/K.

| Direction | γ, weighted by heat capacity | Thermal pressure's slope (MPa/K) | α (10⁻⁶/K) |
| --- | --- | --- | --- |
| xx | 0.507 | 1.218 | −0.06 |
| yy | 0.718 | 1.726 | 20.30 |
| zz | 0.671 | 1.614 | 2.46 |
| yz | 0.000 | 0.000 | 0.00 |
| xz | −0.016 | −0.039 | −1.35 |
| xy | 0.000 | 0.000 | 0.00 |

The first three add up to a volume coefficient of 22.7×10⁻⁶/K, and the shears are engineering strains. The tensor's principal values are −0.2, 2.6, 20.3×10⁻⁶/K. Zero-point motion alone swells the static cell by 0.41% in volume. The heat capacity at constant pressure adds T·V·α·C·α, which is 0.0112 k per atom at 300 K.

| T (K) | γ = αBV/Cv | α along a (10⁻⁶/K) | along b | along c | α volume | Volume over the static one (%) | Cp (J/(K mol of atoms)) |
| --- | --- | --- | --- | --- | --- | --- | --- |
| 30 | 1.563 | −0.81 | 6.52 | 0.10 | 5.75 | 0.416 | 2.170 |
| 40 | 1.435 | −1.26 | 9.34 | 0.44 | 8.45 | 0.424 | 3.471 |
| 50 | 1.317 | −1.63 | 11.42 | 0.79 | 10.49 | 0.433 | 4.697 |
| 75 | 1.089 | −2.20 | 14.63 | 1.44 | 13.77 | 0.464 | 7.457 |
| 100 | 0.952 | −2.36 | 16.49 | 1.79 | 15.81 | 0.501 | 9.805 |
| 125 | 0.870 | −2.23 | 17.71 | 1.97 | 17.33 | 0.542 | 11.762 |
| 150 | 0.818 | −1.96 | 18.55 | 2.07 | 18.56 | 0.587 | 13.394 |
| 200 | 0.757 | −1.25 | 19.55 | 2.23 | 20.43 | 0.685 | 15.949 |
| 250 | 0.721 | −0.59 | 20.05 | 2.39 | 21.75 | 0.791 | 17.846 |
| 300 | 0.697 | −0.06 | 20.30 | 2.55 | 22.69 | 0.902 | 19.282 |
| 350 | 0.679 | 0.35 | 20.42 | 2.69 | 23.37 | 1.017 | 20.379 |
| 400 | 0.667 | 0.67 | 20.48 | 2.81 | 23.87 | 1.135 | 21.227 |
| 450 | 0.657 | 0.92 | 20.51 | 2.90 | 24.25 | 1.256 | 21.889 |
| 500 | 0.650 | 1.11 | 20.53 | 2.98 | 24.54 | 1.378 | 22.413 |
| 600 | 0.640 | 1.39 | 20.53 | 3.10 | 24.94 | 1.625 | 23.175 |
| 700 | 0.633 | 1.57 | 20.52 | 3.18 | 25.20 | 1.876 | 23.692 |
| 800 | 0.629 | 1.70 | 20.52 | 3.24 | 25.37 | 2.129 | 24.060 |
| 900 | 0.626 | 1.79 | 20.51 | 3.28 | 25.49 | 2.383 | 24.335 |
| 1000 | 0.624 | 1.85 | 20.50 | 3.31 | 25.58 | 2.639 | 24.548 |

Under 30 K the mesh is too coarse for the few modes that count.

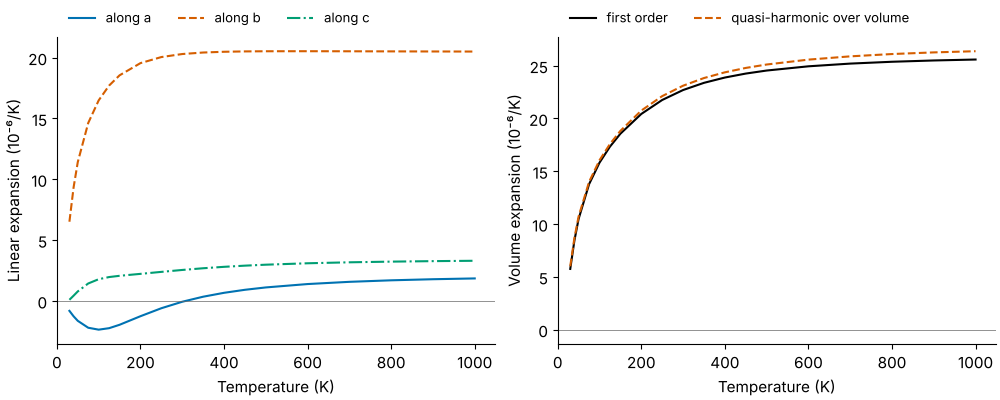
The coefficients of thermal expansion of F3, along the conventional cell's axes to first order (left) and of its volume (right). The quasi-harmonic curve ends where its least free energy leaves the volumes in the fit, or at 1,000 K.

#### The quasi-harmonic approximation over volume

At each of these volumes the cell's shape and the atoms were relaxed in the static potential, and the phonons were calculated again. Energies are in meV per atom, the static one being measured from the static minimum.

| Change (%) | Volume (Å³/atom) | Static energy | Static pressure (GPa) | Lowest mode (THz) | Mean (THz) | Phonons' free energy at 0 K | 300 K | 600 K | 900 K | In the fit |
| --- | --- | --- | --- | --- | --- | --- | --- | --- | --- | --- |
| −3.5 | 12.789 | 4.15 | 3.018 | 0.26 | 10.640 | 66.00 | 30.64 | −65.87 | −199.00 | yes |
| −2.0 | 12.988 | 1.30 | 1.614 | 0.26 | 10.568 | 65.56 | 29.73 | −67.49 | −201.37 | yes |
| −1.0 | 13.121 | 0.31 | 0.773 | 0.25 | 10.525 | 65.29 | 29.16 | −68.51 | −202.86 | yes |
| 0.0 | 13.253 | 0.00 | 0.000 | 0.24 | 10.483 | 65.03 | 28.60 | −69.50 | −204.32 | yes |
| 1.0 | 13.386 | 0.30 | −0.704 | 0.24 | 10.444 | 64.79 | 28.06 | −70.48 | −205.76 | yes |
| 2.0 | 13.518 | 1.15 | −1.340 | 0.23 | 10.407 | 64.56 | 27.53 | −71.44 | −207.16 | yes |
| 3.5 | 13.717 | 3.34 | −2.173 | 0.22 | 10.356 | 64.24 | 26.78 | −72.81 | −209.18 | yes |
| 5.0 | 13.916 | 6.48 | −2.863 | 0.20 | 10.311 | 63.96 | 26.09 | −74.09 | −211.07 | yes |
| 7.0 | 14.181 | 11.85 | −3.596 | 0.19 | 10.259 | 63.64 | 25.30 | −75.54 | −213.20 | yes |
| 9.5 | 14.512 | 20.08 | −4.361 | 0.18 | 10.198 | 63.26 | 24.39 | −77.20 | −215.65 | yes |

The static energy is fitted by a third-order Birch–Murnaghan curve, which gives the calculated pressures within 0.05 GPa, and the phonons' free energy by a parabola, which misses it at 300 K by at most 0.031 meV per atom. Their sum F is least at the equilibrium volume. There B = V·∂²F/∂V², α = (∂s/∂V)/B with s the entropy, and Cp = Cv + T·V·B·α².

| T (K) | Volume (Å³/atom) | B (GPa) | α volume (10⁻⁶/K) | The same to first order | Cp (J/(K mol of atoms)) |
| --- | --- | --- | --- | --- | --- |
| 0 | 13.3057 | 72.4 | 0.0 | 0.0 | 0.000 |
| 50 | 13.3087 | 72.3 | 10.7 | 10.5 | 4.719 |
| 75 | 13.3130 | 72.1 | 14.0 | 13.8 | 7.475 |
| 100 | 13.3178 | 72.0 | 16.0 | 15.8 | 9.821 |
| 125 | 13.3234 | 71.8 | 17.6 | 17.3 | 11.778 |
| 150 | 13.3294 | 71.6 | 18.8 | 18.6 | 13.411 |
| 200 | 13.3427 | 71.2 | 20.7 | 20.4 | 15.969 |
| 250 | 13.3570 | 70.8 | 22.1 | 21.7 | 17.867 |
| 300 | 13.3720 | 70.3 | 23.1 | 22.7 | 19.303 |
| 350 | 13.3880 | 69.9 | 23.8 | 23.4 | 20.400 |
| 400 | 13.4039 | 69.5 | 24.4 | 23.9 | 21.246 |
| 450 | 13.4207 | 69.0 | 24.8 | 24.3 | 21.906 |
| 500 | 13.4375 | 68.5 | 25.1 | 24.5 | 22.429 |
| 600 | 13.4715 | 67.7 | 25.6 | 24.9 | 23.187 |
| 700 | 13.5060 | 66.8 | 25.9 | 25.2 | 23.700 |
| 800 | 13.5413 | 66.0 | 26.1 | 25.4 | 24.063 |
| 900 | 13.5766 | 65.2 | 26.3 | 25.5 | 24.333 |
| 1000 | 13.6124 | 64.4 | 26.4 | 25.6 | 24.540 |

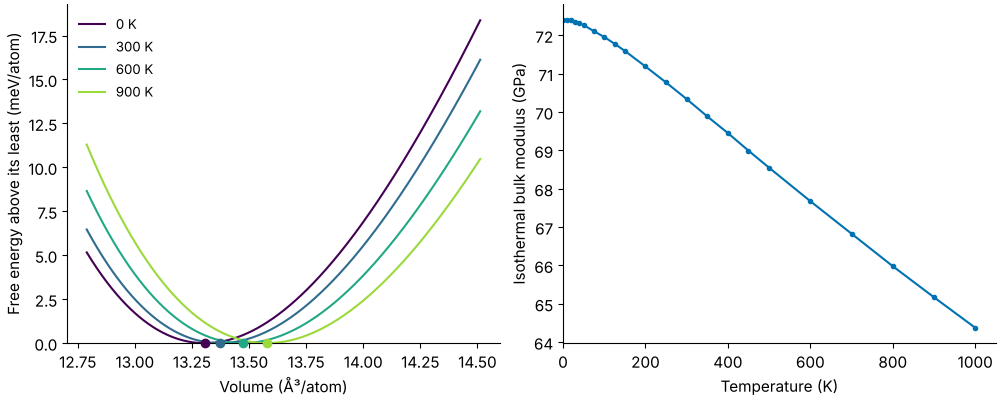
The fitted quasi-harmonic free energy of F3 against volume, each curve measured from its own lowest value, with a dot on each minimum that lies inside the range (left). The bulk modulus is the curvature at the minimum (right).

#### Error bars

The first-order calculation was repeated with a supercell of 1360 atoms, a mesh of 8×8×2 and strains of ±1.0%. Its lowest mode is 0.36 THz. At 300 K the two runs give the following.

| Run | α along a (10⁻⁶/K) | along b | along c | α volume | γ = αBV/Cv | Static B (GPa) | Cp (J/(K mol of atoms)) | Entropy (J/(K mol of atoms)) |
| --- | --- | --- | --- | --- | --- | --- | --- | --- |
| Main | −0.06 | 20.30 | 2.55 | 22.69 | 0.70 | 73.80 | 19.28 | 23.54 |
| Repeated | −0.05 | 20.09 | 2.62 | 22.58 | 0.69 | 73.83 | 19.28 | 23.54 |

The fit over volume was repeated without an outer volume.

| Fit | B (GPa) | α volume (10⁻⁶/K) |
| --- | --- | --- |
| All volumes | 70.34 | 23.10 |
| Without the smallest | 70.77 | 23.23 |
| Without the largest | 70.20 | 23.14 |

| Value | Source | Arithmetic | Change |
| --- | --- | --- | --- |
| Volume expansion, first order (10⁻⁶/K) | supercell, mesh and strain | 22.58 − 22.69 | −0.11 |
| Volume expansion, first order (10⁻⁶/K) | the two theories | 23.10 − 22.69 | 0.41 |
| Volume expansion, quasi-harmonic over volume (10⁻⁶/K) | the two theories | 22.69 − 23.10 | −0.41 |
| Volume expansion, quasi-harmonic over volume (10⁻⁶/K) | the fit's range | 23.23 − 23.10 | 0.13 |
| Grüneisen parameter, αBV/Cv | supercell, mesh and strain | 0.69 − 0.70 | −0.01 |
| Grüneisen parameter, αBV/Cv | the two theories | 0.41 × 0.0307, which is BV/Cv in 10⁶ K | 0.01 |
| Cp (J/(K mol of atoms)) | supercell, mesh and strain | 19.28 − 19.28 | 0.00 |
| Cp (J/(K mol of atoms)) | the expansion's bar | 2 × 0.42/23.15 × 0.09, which is Cp − Cv; 23.15 is the sum of the principal expansions without their signs | 0.00 |
| Vibrational entropy (J/(K mol of atoms)) | supercell, mesh and strain | 23.54 − 23.54 | 0.00 |
| Static bulk modulus (GPa) | supercell, mesh and strain | 73.83 − 73.80 | 0.03 |
| Bulk modulus, quasi-harmonic over volume (GPa) | the fit's range | 70.77 − 70.34 | 0.43 |

A value's bar is the root of the sum of the squares of its changes, and at least one in the last place that is printed.

### The polymorph's values

| At 300 K | Value | Error bar | The bar covers |
| --- | --- | --- | --- |
| Volume expansion, first order (10⁻⁶/K) | 22.7 | ±0.4 | supercell, mesh and strain; the two theories |
| Volume expansion, quasi-harmonic over volume (10⁻⁶/K) | 23.1 | ±0.4 | the two theories; the fit's range |
| Grüneisen parameter, αBV/Cv | 0.70 | ±0.01 | supercell, mesh and strain; the two theories |
| Cp (J/(K mol of atoms)) | 19.28 | ±0.01 | supercell, mesh and strain; the expansion's bar |
| Vibrational entropy (J/(K mol of atoms)) | 23.54 | ±0.01 | supercell, mesh and strain |
| Static bulk modulus (GPa) | 73.8 | ±0.1 | supercell, mesh and strain |
| Bulk modulus, quasi-harmonic over volume (GPa) | 70.3 | ±0.4 | the fit's range |
| Cp (J/(g K)) | 0.267 | ±0.001 | supercell, mesh and strain; the expansion's bar |
| Debye temperature of the hot limit, from the mean square frequency (K) | 813 | not calculated | nothing |

The linear expansion of F3 at 300 K, to first order and in 10⁻⁶/K, is:

| Run | Along a | Along b | Along c | Least principal value | Middle | Greatest |
| --- | --- | --- | --- | --- | --- | --- |
| Main | −0.1 | 20.3 | 2.6 | −0.2 | 2.6 | 20.3 |
| Repeated with other settings | 0.0 | 20.1 | 2.6 | −0.2 | 2.7 | 20.1 |

No bar covers anharmonicity beyond the quasi-harmonic level or the functional's error. No separate long-range electric term is added to the phonons, so the splitting of longitudinal from transverse optical modes is missing at Γ and rough near it. Values above room temperature assume that the phase survives.

## Powder patterns and thermal motion of polymorph F3

DFT here is VASP in r²SCAN+rVV10.

The phonons here are calculated in the learned interatomic potential that was used for the structure search.

A powder pattern is how a laboratory would recognise the phase. The lines' places follow from the cell by Bragg's law, λ = 2d sin θ, and their strengths from the structure factor F = Σ f·exp(−2π² g·U·g)·exp(2πi g·r), summed over the atoms. Here g is the reciprocal vector of length 1/d, r an atom's place, U its tensor of mean square displacements, and f its scattering strength. For X-rays f starts at the atomic number and falls with sin θ/λ, and for neutrons it's a fixed length, which doesn't grow with the atomic number. Both come from standard tables for neutral, natural atoms. The wavelength is set to λ = 1.5406 Å (copper Kα₁) throughout.

Polymorph F3's values are those of ordering F3-1 (C2, 40 atoms) alone. It stands for 100% of the weight at 300 K, which is its own and that of any other orderings that weren't calculated and are assigned to it. It is periodic, so disorder among the sites isn't included.

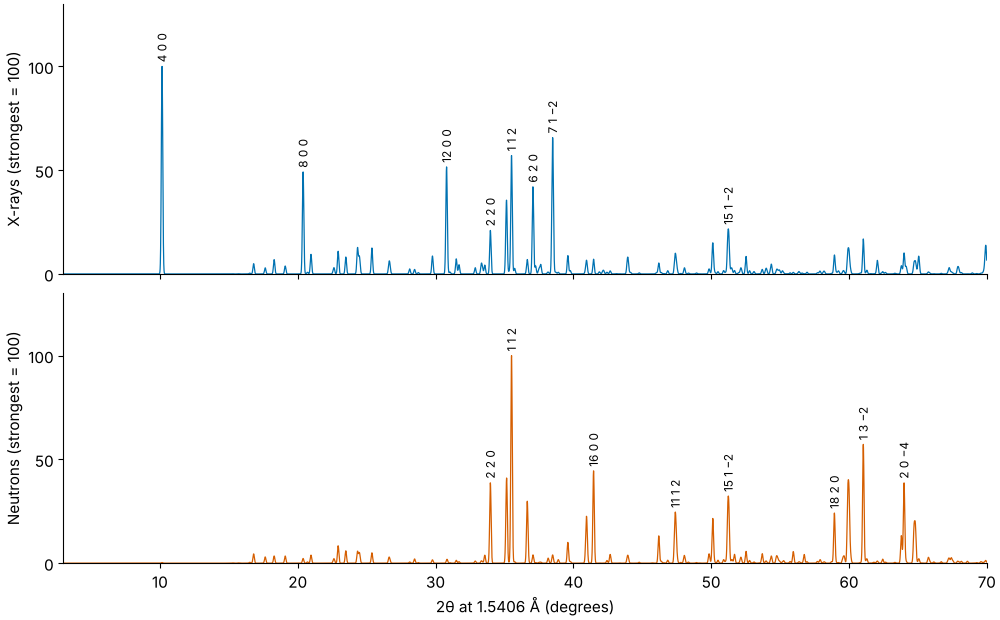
The calculated powder pattern of F3, for X-rays (top) and neutrons (bottom). Lines are given a full width of 0.12°, and some strong peaks are labelled, in the conventional cell of F3, by the reflection that adds the most at their top.

### Polymorph F3

DFT's static cell, in C2, has a = 34.887, b = 5.302 and c = 5.806 Å, with α = 90.0°, β = 94.9° and γ = 90.0°. The thermal strain comes from the learned potential's phonons in twelve strained cells. To first order it is the elastic compliance times Σ E·γ/V, where E is a mode's energy with its zero-point part, γ its Grüneisen tensor and V the volume. At 300 K that gives 0.15%, 0.61% and 0.14% along a, b and c. The cell then has a = 34.940, b = 5.334 and c = 5.815 Å, with α = 90.0°, β = 94.9° and γ = 90.0°, which is 0.9% larger in volume. The fractional coordinates are left as DFT's.

#### Thermal motion

An atom of mass m has U = Σ E·e·e*/(m·ω²), averaged over the mesh's wave vectors and summed over the branches, where E is a mode's energy with its zero-point part and e the atom's part of its eigenvector. These come from the learned potential's harmonic phonons, on a mesh of 12×10×4. A finite mesh misses a little of the longest waves' motion. At 300 K the distinct sites have the following, in Å², with B = 8π²U for the mean.

| Element and Wyckoff letter | x | y | z | Least U | Middle | Greatest | Mean U | B |
| --- | --- | --- | --- | --- | --- | --- | --- | --- |
| O c | 0.3055 | 0.9274 | 0.6520 | 0.0050 | 0.0106 | 0.0121 | 0.0092 | 0.73 |
| O c | 0.0577 | 0.1851 | 0.7795 | 0.0054 | 0.0112 | 0.0138 | 0.0101 | 0.80 |
| O c | 0.3746 | 0.8134 | 0.4373 | 0.0042 | 0.0097 | 0.0123 | 0.0087 | 0.69 |
| O c | 0.1255 | 0.3127 | 0.0642 | 0.0042 | 0.0098 | 0.0125 | 0.0088 | 0.70 |
| O c | 0.4385 | 0.1343 | 0.9704 | 0.0053 | 0.0064 | 0.0120 | 0.0079 | 0.63 |
| O c | 0.0560 | 0.0881 | 0.2786 | 0.0066 | 0.0102 | 0.0133 | 0.0100 | 0.79 |
| O c | 0.3119 | 0.4826 | 0.4055 | 0.0051 | 0.0063 | 0.0125 | 0.0080 | 0.63 |
| O c | 0.1874 | 0.9734 | 0.1003 | 0.0054 | 0.0064 | 0.0127 | 0.0082 | 0.65 |
| O c | 0.4386 | 0.1344 | 0.4666 | 0.0053 | 0.0063 | 0.0120 | 0.0079 | 0.62 |
| O c | 0.1939 | 0.5234 | 0.8468 | 0.0068 | 0.0096 | 0.0127 | 0.0097 | 0.77 |
| O c | 0.1259 | 0.7697 | 0.8130 | 0.0054 | 0.0089 | 0.0106 | 0.0083 | 0.66 |
| O c | 0.3762 | 0.3521 | 0.6856 | 0.0053 | 0.0090 | 0.0104 | 0.0082 | 0.65 |
| V c | 0.0763 | 0.8024 | 0.2892 | 0.0043 | 0.0047 | 0.0064 | 0.0051 | 0.40 |
| V c | 0.3263 | 0.3095 | 0.1621 | 0.0044 | 0.0048 | 0.0063 | 0.0052 | 0.41 |
| Ta c | 0.3438 | 0.6929 | 0.6701 | 0.0038 | 0.0042 | 0.0057 | 0.0046 | 0.36 |
| Ta c | 0.0944 | 0.4283 | 0.7983 | 0.0039 | 0.0042 | 0.0058 | 0.0046 | 0.37 |
| Au c | 0.2519 | 0.4728 | 0.3772 | 0.0047 | 0.0060 | 0.0085 | 0.0064 | 0.50 |
| Au c | 0.0014 | 0.1273 | 0.7507 | 0.0053 | 0.0064 | 0.0092 | 0.0070 | 0.55 |
| Au b | 0.0000 | 0.6260 | 0.5000 | 0.0047 | 0.0062 | 0.0086 | 0.0065 | 0.51 |
| Au c | 0.2476 | 0.9906 | 0.1250 | 0.0057 | 0.0063 | 0.0090 | 0.0070 | 0.55 |
| Au a | 0.0000 | 0.6260 | 0.0000 | 0.0048 | 0.0062 | 0.0087 | 0.0066 | 0.52 |

| T (K) | Mean U of O | Mean U of V | Mean U of Ta | Mean U of Au |
| --- | --- | --- | --- | --- |
| 0 | 0.0034 | 0.0014 | 0.0008 | 0.0010 |
| 100 | 0.0044 | 0.0022 | 0.0017 | 0.0024 |
| 200 | 0.0064 | 0.0036 | 0.0031 | 0.0045 |
| 300 | 0.0088 | 0.0051 | 0.0046 | 0.0067 |
| 400 | 0.0113 | 0.0067 | 0.0061 | 0.0089 |
| 600 | 0.0164 | 0.0099 | 0.0091 | 0.0133 |
| 900 | 0.0242 | 0.0148 | 0.0137 | 0.0200 |

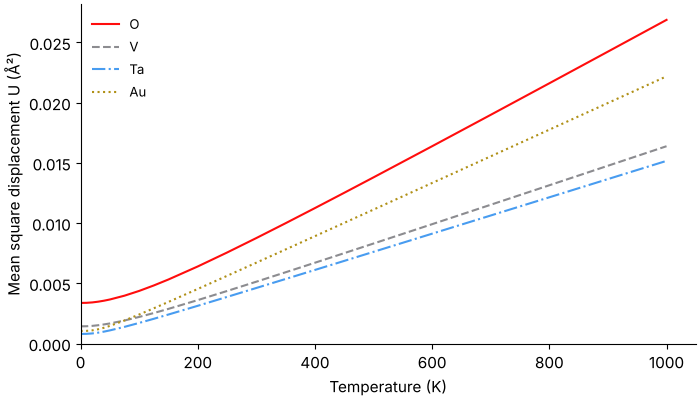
The harmonic mean square displacement along one direction in F3, averaged over directions and over each element's atoms. What remains at 0 K is zero-point motion.

#### The strongest X-ray line, worked through

For 4 0 0, d = 8.7036 Å, so 2θ = 10.16° and sin θ/λ = 0.0574 per Å. Each element's sum is over its atoms in the calculated cell of 40, and holds their phases and thermal factors.

| Element | f (electrons) | Sum, real part | Imaginary part |
| --- | --- | --- | --- |
| O | 7.74 | −6.622 | 0.000 |
| V | 21.99 | −1.362 | 0.000 |
| Ta | 71.41 | −2.849 | 0.000 |
| Au | 77.62 | 7.981 | 0.000 |

Adding f times each sum gives |F| = 334.9 electrons. The line's strength is |F|² times the number of equivalent reflections, 2, times the Lorentz and polarisation factor (1 + cos²2θ)/(sin²θ·cos θ) = 252.4. Neutrons have the same form without the factor 1 + cos²2θ.

#### Lines

From 2θ = 3.1° to 70°, 152 distinct reflections reach 1% of the strongest for X-rays or for neutrons. These are the 150 strongest. Reflections that overlap are listed apart.

| h k l | d (Å) | 2θ (°) | Equivalents | X-ray F (electrons) | X-ray strength (strongest = 100) | Neutron F (fm) | Neutron strength (strongest = 100) |
| --- | --- | --- | --- | --- | --- | --- | --- |
| 4 0 0 | 8.7036 | 10.16 | 2 | 334.9 | 100.0 | 3.3 | 0.5 |
| 1 1 0 | 5.2726 | 16.80 | 4 | 87.9 | 5.0 | 15.0 | 7.8 |
| 4 0 −1 | 5.0236 | 17.64 | 2 | 100.8 | 2.9 | 18.2 | 5.2 |
| 3 1 0 | 4.8467 | 18.29 | 4 | 113.3 | 6.9 | 14.3 | 6.0 |
| 4 0 1 | 4.6446 | 19.09 | 2 | 124.5 | 3.8 | 21.1 | 6.0 |
| 8 0 0 | 4.3518 | 20.39 | 2 | 478.0 | 49.2 | 18.2 | 3.9 |
| 6 0 −1 | 4.2857 | 20.71 | 2 | 61.7 | 0.8 | 9.4 | 1.0 |
| 5 1 0 | 4.2344 | 20.96 | 4 | 152.6 | 9.5 | 17.3 | 6.7 |
| 6 0 1 | 3.9363 | 22.57 | 2 | 66.8 | 0.8 | 10.3 | 1.0 |
| 1 1 −1 | 3.9248 | 22.64 | 4 | 87.8 | 2.7 | 13.0 | 3.3 |
| 1 1 1 | 3.8749 | 22.93 | 4 | 180.1 | 10.9 | 27.9 | 14.6 |
| 3 1 −1 | 3.7840 | 23.49 | 4 | 159.4 | 8.1 | 24.1 | 10.4 |
| 3 1 1 | 3.6543 | 24.34 | 4 | 203.3 | 12.3 | 23.9 | 9.6 |
| 7 1 0 | 3.6376 | 24.45 | 4 | 127.1 | 4.8 | 16.9 | 4.8 |
| 8 0 −1 | 3.6306 | 24.50 | 2 | 175.0 | 4.5 | 24.5 | 5.0 |
| 5 1 −1 | 3.5060 | 25.38 | 4 | 214.2 | 12.5 | 23.7 | 8.7 |
| 8 0 1 | 3.3459 | 26.62 | 2 | 189.0 | 4.4 | 24.2 | 4.1 |
| 5 1 1 | 3.3376 | 26.69 | 4 | 117.9 | 3.4 | 11.9 | 2.0 |
| 7 1 −1 | 3.1706 | 28.12 | 4 | 105.0 | 2.4 | 8.9 | 1.0 |
| 9 1 0 | 3.1315 | 28.48 | 4 | 100.7 | 2.2 | 16.8 | 3.5 |
| 7 1 1 | 2.9981 | 29.78 | 4 | 211.0 | 8.6 | 15.6 | 2.8 |
| 12 0 0 | 2.9012 | 30.79 | 2 | 708.1 | 45.3 | 9.1 | 0.4 |
| 2 0 −2 | 2.8977 | 30.83 | 2 | 220.6 | 4.4 | 16.1 | 1.4 |
| 0 0 2 | 2.8969 | 30.84 | 2 | 213.9 | 4.1 | 16.9 | 1.5 |
| 9 1 −1 | 2.8376 | 31.50 | 4 | 205.4 | 7.3 | 15.2 | 2.4 |
| 4 0 −2 | 2.8213 | 31.69 | 2 | 161.7 | 2.2 | 10.5 | 0.6 |
| 2 0 2 | 2.8192 | 31.71 | 2 | 167.2 | 2.4 | 11.7 | 0.7 |
| 11 1 0 | 2.7219 | 32.88 | 4 | 138.4 | 3.0 | 13.7 | 1.8 |
| 12 0 −1 | 2.6870 | 33.32 | 2 | 220.2 | 3.7 | 17.7 | 1.5 |
| 6 0 −2 | 2.6845 | 33.35 | 2 | 116.0 | 1.0 | 8.7 | 0.3 |
| 9 1 1 | 2.6790 | 33.42 | 4 | 84.9 | 1.1 | 6.1 | 0.3 |
| 0 2 0 | 2.6671 | 33.57 | 2 | 238.2 | 4.3 | 38.3 | 6.7 |
| 2 2 0 | 2.6363 | 33.98 | 4 | 379.0 | 21.0 | 87.0 | 67.6 |
| 1 1 −2 | 2.5528 | 35.12 | 4 | 343.5 | 16.0 | 45.7 | 17.5 |
| 4 2 0 | 2.5500 | 35.16 | 4 | 405.3 | 22.3 | 83.1 | 57.9 |
| 11 1 −1 | 2.5358 | 35.37 | 4 | 108.6 | 1.6 | 7.1 | 0.4 |
| 3 1 −2 | 2.5263 | 35.51 | 4 | 466.7 | 28.9 | 103.4 | 87.9 |
| 1 1 2 | 2.5253 | 35.52 | 4 | 466.2 | 28.8 | 103.9 | 88.7 |
| 12 0 1 | 2.5103 | 35.74 | 2 | 198.4 | 2.6 | 15.7 | 1.0 |
| 5 1 −2 | 2.4506 | 36.64 | 4 | 170.2 | 3.6 | 58.7 | 26.7 |
| 3 1 2 | 2.4487 | 36.67 | 4 | 172.2 | 3.7 | 59.6 | 27.6 |
| 6 2 0 | 2.4233 | 37.07 | 4 | 585.5 | 41.4 | 29.6 | 6.7 |
| 2 2 −1 | 2.4113 | 37.26 | 4 | 179.9 | 3.9 | 7.9 | 0.5 |
| 11 1 1 | 2.3972 | 37.49 | 4 | 120.6 | 1.7 | 7.1 | 0.4 |
| 13 1 0 | 2.3933 | 37.55 | 4 | 107.0 | 1.3 | 7.6 | 0.4 |
| 2 2 1 | 2.3880 | 37.64 | 4 | 190.5 | 4.2 | 10.1 | 0.7 |
| 4 2 −1 | 2.3557 | 38.17 | 4 | 80.4 | 0.7 | 24.1 | 4.2 |
| 7 1 −2 | 2.3379 | 38.47 | 4 | 567.3 | 35.8 | 22.5 | 3.6 |
| 5 1 2 | 2.3354 | 38.52 | 4 | 568.4 | 35.8 | 23.6 | 3.9 |
| 4 2 1 | 2.3129 | 38.91 | 4 | 85.8 | 0.8 | 20.6 | 3.0 |
| 8 2 0 | 2.2740 | 39.60 | 4 | 282.3 | 8.3 | 50.4 | 17.1 |
| 6 2 −1 | 2.2644 | 39.78 | 4 | 124.7 | 1.6 | 14.4 | 1.4 |
| 9 1 −2 | 2.2033 | 40.93 | 4 | 198.7 | 3.8 | 59.6 | 22.6 |
| 7 1 2 | 2.2005 | 40.98 | 4 | 196.9 | 3.7 | 59.8 | 22.7 |
| 16 0 0 | 2.1759 | 41.47 | 2 | 388.6 | 7.1 | 158.1 | 77.6 |
| 13 1 1 | 2.1551 | 41.88 | 4 | 105.4 | 1.0 | 4.4 | 0.1 |
| 12 0 −2 | 2.1429 | 42.14 | 2 | 157.2 | 1.1 | 2.6 | 0.0 |
| 10 0 2 | 2.1394 | 42.21 | 2 | 163.2 | 1.2 | 3.3 | 0.0 |
| 15 1 0 | 2.1282 | 42.44 | 4 | 95.9 | 0.8 | 19.3 | 2.2 |
| 10 2 0 | 2.1172 | 42.67 | 4 | 129.6 | 1.5 | 35.3 | 7.4 |
| 11 1 −2 | 2.0601 | 43.91 | 4 | 244.7 | 5.0 | 26.4 | 3.9 |
| 9 1 2 | 2.0573 | 43.98 | 4 | 244.0 | 4.9 | 27.4 | 4.2 |
| 12 2 0 | 1.9635 | 46.20 | 4 | 253.2 | 4.7 | 66.5 | 22.8 |
| 10 2 1 | 1.9563 | 46.38 | 4 | 98.1 | 0.7 | 17.9 | 1.6 |
| 4 2 −2 | 1.9381 | 46.84 | 4 | 106.3 | 0.8 | 16.3 | 1.3 |
| 2 2 2 | 1.9374 | 46.85 | 4 | 104.6 | 0.8 | 15.3 | 1.2 |
| 13 1 −2 | 1.9179 | 47.36 | 4 | 300.6 | 6.3 | 74.8 | 27.6 |
| 11 1 2 | 1.9152 | 47.43 | 4 | 300.9 | 6.3 | 74.2 | 27.1 |
| 17 1 0 | 1.9118 | 47.52 | 4 | 179.3 | 2.2 | 31.3 | 4.8 |
| 12 2 −1 | 1.8929 | 48.03 | 4 | 55.2 | 0.2 | 21.8 | 2.3 |
| 6 2 −2 | 1.8920 | 48.05 | 4 | 144.0 | 1.4 | 21.8 | 2.3 |
| 4 2 2 | 1.8909 | 48.08 | 4 | 150.3 | 1.5 | 23.0 | 2.6 |
| 8 2 −2 | 1.8285 | 49.83 | 4 | 142.8 | 1.3 | 25.6 | 3.0 |
| 12 2 1 | 1.8280 | 49.85 | 4 | 54.8 | 0.2 | 24.9 | 2.8 |
| 6 2 2 | 1.8271 | 49.87 | 4 | 136.0 | 1.1 | 23.4 | 2.5 |
| 14 2 0 | 1.8188 | 50.11 | 4 | 484.0 | 14.4 | 89.9 | 36.2 |
| 3 1 −3 | 1.8164 | 50.19 | 4 | 141.0 | 1.2 | 24.9 | 2.8 |
| 1 1 3 | 1.8060 | 50.49 | 4 | 134.2 | 1.1 | 23.5 | 2.5 |
| 5 1 −3 | 1.7924 | 50.90 | 4 | 165.6 | 1.6 | 26.0 | 3.0 |
| 6 0 3 | 1.7876 | 51.05 | 2 | 158.7 | 0.7 | 25.4 | 1.4 |
| 15 1 −2 | 1.7826 | 51.21 | 4 | 501.8 | 14.7 | 94.2 | 38.4 |
| 13 1 2 | 1.7800 | 51.28 | 4 | 500.0 | 14.6 | 93.5 | 37.7 |
| 17 1 1 | 1.7742 | 51.46 | 4 | 151.3 | 1.3 | 13.8 | 0.8 |
| 3 1 3 | 1.7726 | 51.51 | 4 | 169.1 | 1.6 | 23.8 | 2.4 |
| 14 2 −1 | 1.7669 | 51.69 | 4 | 169.7 | 1.6 | 41.7 | 7.4 |
| 10 0 −3 | 1.7531 | 52.13 | 2 | 160.6 | 0.7 | 24.1 | 1.2 |
| 10 2 −2 | 1.7530 | 52.13 | 4 | 134.6 | 1.0 | 21.6 | 2.0 |
| 8 2 2 | 1.7514 | 52.18 | 4 | 137.5 | 1.1 | 20.6 | 1.8 |
| 20 0 0 | 1.7407 | 52.53 | 2 | 553.0 | 8.4 | 69.1 | 9.9 |
| 19 1 0 | 1.7329 | 52.78 | 4 | 168.5 | 1.5 | 23.4 | 2.2 |
| 14 2 1 | 1.7053 | 53.71 | 4 | 202.5 | 2.1 | 44.3 | 7.9 |
| 19 1 −1 | 1.6981 | 53.95 | 4 | 144.4 | 1.1 | 15.5 | 1.0 |
| 9 1 −3 | 1.6967 | 54.00 | 4 | 170.0 | 1.5 | 16.3 | 1.1 |
| 3 3 −1 | 1.6879 | 54.31 | 4 | 162.0 | 1.3 | 19.5 | 1.5 |
| 16 2 0 | 1.6860 | 54.37 | 4 | 283.3 | 4.1 | 36.8 | 5.3 |
| 3 3 1 | 1.6759 | 54.73 | 4 | 82.7 | 0.3 | 19.9 | 1.5 |
| 18 0 −2 | 1.6755 | 54.74 | 2 | 193.5 | 0.9 | 40.8 | 3.2 |
| 16 0 2 | 1.6730 | 54.83 | 2 | 187.4 | 0.9 | 38.5 | 2.9 |
| 12 2 −2 | 1.6705 | 54.92 | 4 | 151.6 | 1.1 | 16.6 | 1.1 |
| 10 2 2 | 1.6688 | 54.98 | 4 | 147.6 | 1.1 | 16.2 | 1.0 |
| 7 1 3 | 1.6636 | 55.17 | 4 | 171.6 | 1.5 | 14.0 | 0.8 |
| 5 3 −1 | 1.6609 | 55.26 | 4 | 90.3 | 0.4 | 22.6 | 1.9 |
| 16 2 −1 | 1.6482 | 55.73 | 4 | 105.6 | 0.5 | 19.0 | 1.4 |
| 5 3 1 | 1.6419 | 55.96 | 4 | 126.4 | 0.8 | 50.9 | 9.7 |
| 7 3 −1 | 1.6209 | 56.75 | 4 | 48.9 | 0.1 | 44.7 | 7.3 |
| 9 3 0 | 1.6156 | 56.95 | 4 | 134.6 | 0.8 | 18.1 | 1.2 |
| 7 3 1 | 1.5963 | 57.70 | 4 | 70.0 | 0.2 | 19.3 | 1.3 |
| 16 2 1 | 1.5910 | 57.91 | 4 | 138.5 | 0.8 | 26.7 | 2.5 |
| 9 3 −1 | 1.5707 | 58.74 | 4 | 83.9 | 0.3 | 18.9 | 1.2 |
| 18 2 0 | 1.5658 | 58.94 | 4 | 447.5 | 8.5 | 110.2 | 42.0 |
| 0 2 3 | 1.5642 | 59.00 | 4 | 166.9 | 1.2 | 9.3 | 0.3 |
| 4 2 −3 | 1.5583 | 59.25 | 4 | 166.6 | 1.2 | 11.0 | 0.4 |
| 20 0 −2 | 1.5513 | 59.54 | 2 | 162.2 | 0.5 | 45.7 | 3.6 |
| 18 0 2 | 1.5490 | 59.64 | 2 | 164.9 | 0.6 | 45.6 | 3.5 |
| 2 2 3 | 1.5485 | 59.66 | 4 | 59.3 | 0.1 | 24.1 | 2.0 |
| 19 1 −2 | 1.5427 | 59.91 | 4 | 477.8 | 9.3 | 122.6 | 50.7 |
| 9 3 1 | 1.5421 | 59.94 | 4 | 48.7 | 0.1 | 24.0 | 1.9 |
| 17 1 2 | 1.5406 | 60.00 | 4 | 478.8 | 9.3 | 123.4 | 51.3 |
| 18 2 −1 | 1.5384 | 60.10 | 4 | 218.8 | 1.9 | 43.0 | 6.2 |
| 6 2 −3 | 1.5371 | 60.15 | 4 | 68.5 | 0.2 | 19.1 | 1.2 |
| 1 3 −2 | 1.5169 | 61.04 | 4 | 655.2 | 16.9 | 174.6 | 100.0 |
| 3 3 −2 | 1.5113 | 61.29 | 4 | 150.7 | 0.9 | 23.2 | 1.7 |
| 1 3 2 | 1.5110 | 61.30 | 4 | 152.3 | 0.9 | 23.7 | 1.8 |
| 5 3 −2 | 1.4946 | 62.05 | 4 | 290.5 | 3.2 | 14.4 | 0.7 |
| 3 3 2 | 1.4941 | 62.07 | 4 | 291.3 | 3.2 | 15.3 | 0.8 |
| 18 2 1 | 1.4860 | 62.44 | 4 | 171.5 | 1.1 | 32.6 | 3.4 |
| 20 2 0 | 1.4577 | 63.80 | 4 | 323.3 | 3.7 | 86.7 | 23.1 |
| 2 0 −4 | 1.4537 | 64.00 | 2 | 751.3 | 10.0 | 210.0 | 67.5 |
| 24 0 0 | 1.4506 | 64.15 | 2 | 412.0 | 3.0 | 28.0 | 1.2 |
| 21 1 −2 | 1.4391 | 64.72 | 4 | 373.5 | 4.8 | 94.9 | 27.1 |
| 19 1 2 | 1.4372 | 64.82 | 4 | 372.5 | 4.8 | 95.5 | 27.4 |
| 24 0 −1 | 1.4362 | 64.87 | 2 | 251.9 | 1.1 | 30.1 | 1.4 |
| 9 3 −2 | 1.4327 | 65.05 | 4 | 350.3 | 4.2 | 25.8 | 2.0 |
| 7 3 2 | 1.4320 | 65.09 | 4 | 350.0 | 4.2 | 25.7 | 2.0 |
| 13 3 1 | 1.4192 | 65.74 | 4 | 130.4 | 0.6 | 31.5 | 2.9 |
| 18 2 −2 | 1.4188 | 65.77 | 4 | 75.8 | 0.2 | 20.0 | 1.2 |
| 16 2 2 | 1.4172 | 65.85 | 4 | 76.8 | 0.2 | 18.8 | 1.0 |
| 15 3 0 | 1.4115 | 66.15 | 4 | 62.1 | 0.1 | 18.7 | 1.0 |
| 10 2 3 | 1.3915 | 67.22 | 4 | 49.8 | 0.1 | 19.5 | 1.1 |
| 11 3 −2 | 1.3910 | 67.25 | 4 | 222.6 | 1.6 | 24.8 | 1.8 |
| 9 3 2 | 1.3902 | 67.30 | 4 | 222.5 | 1.6 | 25.4 | 1.8 |
| 15 3 −1 | 1.3879 | 67.42 | 4 | 176.7 | 1.0 | 38.9 | 4.3 |
| 23 1 1 | 1.3858 | 67.54 | 4 | 117.9 | 0.4 | 26.2 | 2.0 |
| 10 0 −4 | 1.3795 | 67.89 | 2 | 356.9 | 2.0 | 19.1 | 0.5 |
| 6 0 4 | 1.3781 | 67.97 | 2 | 353.3 | 1.9 | 18.6 | 0.5 |
| 14 2 −3 | 1.3671 | 68.59 | 4 | 45.1 | 0.1 | 23.8 | 1.6 |
| 23 1 −2 | 1.3459 | 69.83 | 4 | 227.3 | 1.5 | 11.0 | 0.3 |
| 13 3 −2 | 1.3447 | 69.90 | 4 | 478.4 | 6.7 | 16.4 | 0.7 |
| 21 1 2 | 1.3442 | 69.93 | 4 | 227.4 | 1.5 | 12.6 | 0.4 |
| 11 3 2 | 1.3438 | 69.95 | 4 | 477.6 | 6.7 | 15.0 | 0.6 |

### Limits

Texture, absorption, anomalous scattering and diffuse scattering are left out. Each ordering is periodic, so lines that come only from its order would be weaker, broader or absent in a disordered sample. No separate long-range electric term is added to the phonons, so the splitting of longitudinal from transverse optical modes is missing at Γ and rough near it.

## Local structure and the atoms' vibrations of polymorph F3

The phonons here are calculated in the learned interatomic potential that was used for the structure search.

Total scattering and X-ray absorption fine structure see distances between atoms, blurred by vibration. Neighbours tend to move together, so the blur is less than their separate motions would give. For two atoms joined by the unit vector d, the mean square relative displacement is σ² = d·U₁·d + d·U₂·d − 2⟨(d·u₁)(d·u₂)⟩, where U is an atom's own mean square displacement and the last term is summed over all the phonons with their phases.

Polymorph F3's values are those of ordering F3-1 (C2, 40 atoms) alone. It stands for 100% of the weight at 300 K, which is its own and that of any other orderings that weren't calculated and are assigned to it. It is periodic, so disorder among the sites isn't included.

### Polymorph F3

The phonons are the learned potential's, from a supercell of 2880 atoms and a mesh of 12×10×4 wave vectors. Distances are those of its static structure, with no thermal expansion.

#### Near contacts

Each row is a set of contacts that symmetry makes equal, in the first shell of its two elements. Two elements are listed if their shortest distance is within 1.25 times the larger of their nearest-neighbour distances. A shell ends at the widest gap in their distances that begins within 1.35 times the shortest. σ² is in Å². The last column is the share of the two atoms' separate motion at 300 K that their moving together removes.

| Pair | Length (Å) | In the primitive cell | σ² at 20 K | σ² at 100 K | σ² at 200 K | σ² at 300 K | σ² at 450 K | σ² at 600 K | Correlation |
| --- | --- | --- | --- | --- | --- | --- | --- | --- | --- |
| V–O | 1.665 | 2 | 0.0016 | 0.0016 | 0.0016 | 0.0017 | 0.0019 | 0.0022 | 82% |
| V–O | 1.666 | 2 | 0.0016 | 0.0016 | 0.0016 | 0.0017 | 0.0019 | 0.0022 | 83% |
| V–O | 1.671 | 2 | 0.0016 | 0.0016 | 0.0017 | 0.0017 | 0.0019 | 0.0022 | 88% |
| V–O | 1.673 | 2 | 0.0017 | 0.0017 | 0.0017 | 0.0017 | 0.0020 | 0.0022 | 87% |
| V–O | 1.794 | 2 | 0.0020 | 0.0020 | 0.0021 | 0.0023 | 0.0027 | 0.0032 | 79% |
| V–O | 1.801 | 2 | 0.0020 | 0.0021 | 0.0021 | 0.0023 | 0.0027 | 0.0033 | 79% |
| V–O | 1.801 | 2 | 0.0021 | 0.0021 | 0.0022 | 0.0024 | 0.0028 | 0.0034 | 78% |
| V–O | 1.802 | 2 | 0.0021 | 0.0021 | 0.0022 | 0.0024 | 0.0028 | 0.0034 | 79% |
| Ta–O | 1.799 | 2 | 0.0014 | 0.0014 | 0.0014 | 0.0015 | 0.0017 | 0.0020 | 86% |
| Ta–O | 1.807 | 2 | 0.0014 | 0.0014 | 0.0015 | 0.0016 | 0.0018 | 0.0021 | 86% |
| Ta–O | 1.905 | 2 | 0.0017 | 0.0018 | 0.0020 | 0.0022 | 0.0028 | 0.0034 | 74% |
| Ta–O | 1.908 | 2 | 0.0017 | 0.0018 | 0.0020 | 0.0022 | 0.0028 | 0.0034 | 73% |
| Ta–O | 1.910 | 2 | 0.0018 | 0.0018 | 0.0020 | 0.0023 | 0.0028 | 0.0035 | 73% |
| Ta–O | 1.911 | 2 | 0.0018 | 0.0018 | 0.0020 | 0.0023 | 0.0029 | 0.0035 | 73% |
| Ta–O | 2.125 | 2 | 0.0025 | 0.0027 | 0.0034 | 0.0042 | 0.0057 | 0.0073 | 56% |
| Ta–O | 2.125 | 2 | 0.0026 | 0.0028 | 0.0034 | 0.0043 | 0.0058 | 0.0074 | 57% |
| Ta–O | 2.130 | 2 | 0.0026 | 0.0029 | 0.0036 | 0.0045 | 0.0061 | 0.0078 | 55% |
| Ta–O | 2.132 | 2 | 0.0026 | 0.0029 | 0.0036 | 0.0045 | 0.0061 | 0.0079 | 54% |
| Ta–O | 2.148 | 2 | 0.0027 | 0.0029 | 0.0035 | 0.0044 | 0.0060 | 0.0076 | 64% |
| Ta–O | 2.167 | 2 | 0.0029 | 0.0031 | 0.0038 | 0.0049 | 0.0067 | 0.0085 | 60% |
| Au–O | 1.977 | 2 | 0.0018 | 0.0019 | 0.0020 | 0.0024 | 0.0030 | 0.0036 | 81% |
| Au–O | 1.999 | 2 | 0.0021 | 0.0021 | 0.0023 | 0.0027 | 0.0033 | 0.0041 | 80% |
| Au–O | 2.003 | 2 | 0.0019 | 0.0020 | 0.0022 | 0.0026 | 0.0033 | 0.0040 | 75% |
| Au–O | 2.032 | 2 | 0.0023 | 0.0024 | 0.0026 | 0.0031 | 0.0040 | 0.0050 | 76% |
| Au–O | 2.063 | 2 | 0.0023 | 0.0024 | 0.0027 | 0.0032 | 0.0041 | 0.0051 | 70% |
| Au–O | 2.069 | 2 | 0.0024 | 0.0025 | 0.0028 | 0.0034 | 0.0044 | 0.0055 | 72% |
| Au–O | 2.101 | 2 | 0.0026 | 0.0027 | 0.0032 | 0.0038 | 0.0051 | 0.0064 | 64% |
| Au–O | 2.105 | 2 | 0.0026 | 0.0028 | 0.0032 | 0.0039 | 0.0052 | 0.0066 | 64% |

Where a shell is narrow, a measurement sees its thermal σ² and the static variance of its lengths added together. By kind, and split at any gap of over 0.2 Å, these are:

| Pair | Contacts in the primitive cell | Mean length (Å) | Static variance (Å²) | Thermal σ² at 20 K (Å²) | At 300 K | Range of lengths (Å) | Range of σ² at 300 K |
| --- | --- | --- | --- | --- | --- | --- | --- |
| V–O | 16 | 1.734 | 0.0043 | 0.0018 | 0.0020 | 1.665 to 1.802 | 0.0017 to 0.0024 |
| Ta–O from 1.80 Å | 12 | 1.873 | 0.0025 | 0.0016 | 0.0020 | 1.799 to 1.911 | 0.0015 to 0.0023 |
| Ta–O from 2.12 Å | 12 | 2.138 | 0.0002 | 0.0027 | 0.0045 | 2.125 to 2.167 | 0.0042 to 0.0049 |
| Au–O | 16 | 2.044 | 0.0020 | 0.0023 | 0.0031 | 1.977 to 2.105 | 0.0024 to 0.0039 |

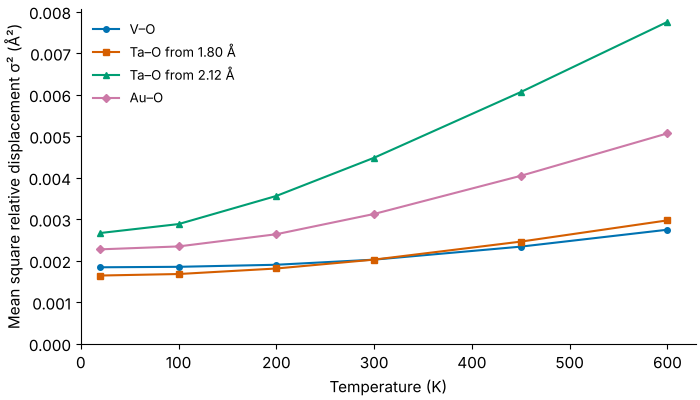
The mean σ² of each kind of near contact in F3. A stiff bond has a small value that rises slowly.

#### Pair distribution

Every pair within 13.5 Å adds a Gaussian of variance σ² at its distance. With ρᵢⱼ(r) the pairs of two elements per Å and per atom, each counted from both of its atoms, ρ the atoms per Å³ and w an element's weight, G(r) = Σ wᵢ·wⱼ·ρᵢⱼ(r)/(⟨w⟩²·r) − 4πr·ρ. Here ρ = 1/13.253. For X-rays w is taken as the atomic number, and for neutrons it is the natural element's scattering length in pymatgen's table. That length is negative for V, whose pairs with the other elements give negative peaks. At 300 K, in 1/Å²:

| r (Å) | X-rays | neutrons |
| --- | --- | --- |
| 1.20 | −1.14 | −1.14 |
| 1.30 | −1.23 | −1.23 |
| 1.40 | −1.33 | −1.33 |
| 1.50 | −1.42 | −1.42 |
| 1.60 | −1.39 | −1.56 |
| 1.70 | −1.20 | −1.70 |
| 1.80 | −0.52 | −0.25 |
| 1.90 | −0.42 | 0.81 |
| 2.00 | −0.21 | 1.45 |
| 2.10 | −0.06 | 1.82 |
| 2.20 | −1.27 | −0.48 |
| 2.30 | −2.12 | −2.05 |
| 2.40 | −2.27 | −2.27 |
| 2.50 | −2.36 | −2.28 |
| 2.60 | −2.40 | −1.68 |
| 2.70 | −1.97 | 0.31 |
| 2.80 | 1.00 | 3.59 |
| 2.90 | 5.90 | 4.36 |
| 3.00 | 6.71 | 2.02 |
| 3.10 | 3.94 | 0.04 |
| 3.20 | 0.06 | −0.86 |
| 3.30 | −1.85 | −0.90 |
| 3.40 | −1.24 | −0.34 |
| 3.50 | 1.18 | 1.04 |
| 3.60 | 4.92 | 2.64 |
| 3.70 | 2.99 | 2.11 |
| 3.80 | 1.80 | 0.69 |
| 3.90 | −2.42 | −1.27 |
| 4.00 | −3.42 | −1.54 |
| 4.10 | −3.36 | −1.92 |
| 4.20 | −2.59 | −2.15 |
| 4.30 | −1.77 | −2.35 |
| 4.40 | −1.50 | −2.50 |
| 4.50 | −1.11 | −1.28 |
| 4.60 | 0.02 | 0.60 |
| 4.70 | −0.36 | 0.64 |
| 4.80 | −2.21 | −0.33 |
| 4.90 | −2.21 | 0.09 |
| 5.00 | −0.04 | 1.17 |
| 5.10 | 1.66 | 1.45 |
| 5.20 | 1.67 | 0.93 |
| 5.30 | 1.96 | 0.58 |
| 5.40 | 3.02 | 1.22 |
| 5.50 | 3.26 | 1.96 |
| 5.60 | 0.52 | 0.83 |
| 5.70 | 0.10 | −0.52 |
| 5.80 | 0.85 | −1.23 |
| 5.90 | 0.06 | −1.58 |
| 6.00 | 1.58 | −0.63 |
| 6.10 | 2.92 | 1.36 |
| 6.20 | 2.15 | 2.30 |
| 6.30 | 0.00 | 2.09 |
| 6.40 | −2.11 | 1.60 |
| 6.50 | −3.51 | 0.35 |
| 6.60 | −3.52 | −0.83 |
| 6.70 | −2.07 | −1.11 |
| 6.80 | −0.69 | −1.20 |
| 6.90 | −1.64 | −1.89 |
| 7.00 | −3.50 | −2.75 |
| 7.10 | −3.77 | −3.07 |
| 7.20 | −2.22 | −2.42 |
| 7.30 | −0.39 | −1.08 |
| 7.40 | −0.10 | −0.61 |
| 7.50 | −0.03 | −0.71 |
| 7.60 | 0.74 | 0.03 |
| 7.70 | 2.00 | 1.54 |
| 7.80 | 3.98 | 3.52 |
| 7.90 | 5.50 | 4.99 |
| 8.00 | 4.74 | 4.59 |

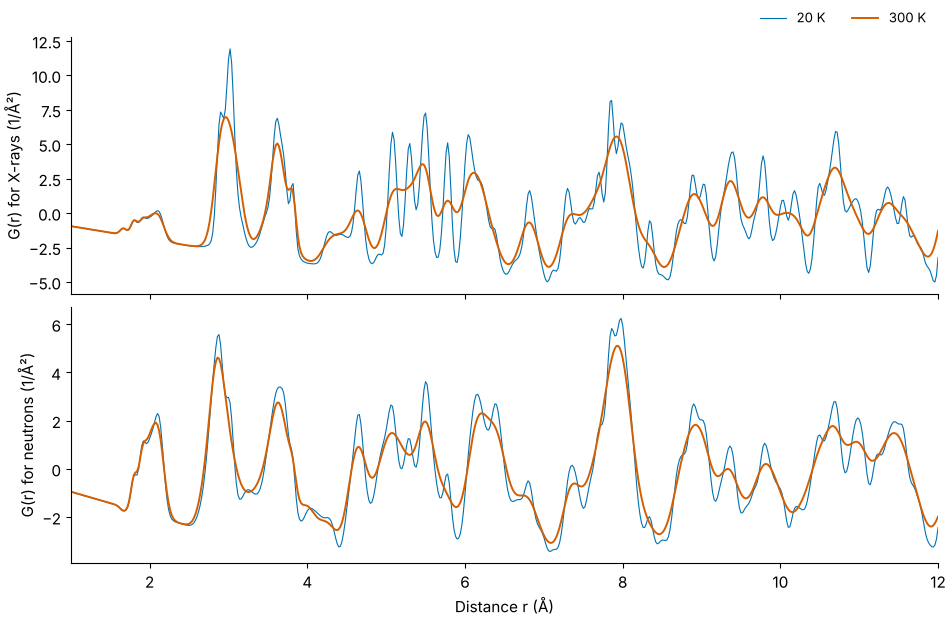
The reduced pair distribution function of F3 at 20 and 300 K, weighted for X-rays and for neutrons. The peaks' widths come from harmonic vibration alone, with no instrument's blur.

#### Kinetic energies and isotopes

An atom's kinetic energy K is half of its share of every mode's energy, and its mean force constant is its mass times its mean square angular frequency. K exceeds the classical 3kT/2 by an amount that, when hot, goes as the force constant over the mass, so among one element's sites the stiffest draws the heavy isotopes most. Modes too soft to count elsewhere are given their classical energy here. For a nominal isotope one unit heavier than the element's mean mass m, whether or not it has one, ln β = (K/kT − 3/2)/(m + 1), to first order in the mass. For the first site below at 300 K that is (57.075/25.852 − 1.5)/(16.00 + 1) = 41.63×10⁻³. Between two phases at equilibrium the difference of their 1000 ln β is the vibrational part of the fractionation, per thousand. In the heaviest elements the nucleus's size matters more.

| Element | Atoms | Nearest neighbour (Å) | K at 20 K (meV) | K at 300 K | K at 600 K | Force constant (N/m) | 1000 ln β at 300 K | At 600 K |
| --- | --- | --- | --- | --- | --- | --- | --- | --- |
| O | 2 | 1.807 | 43.698 | 57.075 | 87.986 | 280 | 41.63 | 11.87 |
| O | 2 | 1.799 | 44.725 | 58.059 | 88.645 | 299 | 43.88 | 12.62 |
| O | 2 | 1.905 | 40.443 | 54.763 | 86.582 | 241 | 36.38 | 10.27 |
| O | 2 | 1.908 | 40.368 | 54.721 | 86.556 | 240 | 36.28 | 10.24 |
| O | 2 | 1.802 | 41.060 | 54.122 | 85.950 | 221 | 34.92 | 9.55 |
| O | 2 | 1.671 | 43.066 | 56.753 | 87.746 | 272 | 40.90 | 11.59 |
| O | 2 | 1.801 | 42.726 | 55.259 | 86.602 | 238 | 37.50 | 10.29 |
| O | 2 | 1.794 | 42.520 | 55.163 | 86.558 | 237 | 37.29 | 10.24 |
| O | 2 | 1.801 | 41.183 | 54.203 | 85.995 | 222 | 35.10 | 9.60 |
| O | 2 | 1.673 | 41.519 | 55.593 | 87.041 | 253 | 38.26 | 10.79 |
| O | 2 | 1.666 | 41.994 | 55.797 | 87.228 | 259 | 38.73 | 11.00 |
| O | 2 | 1.665 | 41.613 | 55.586 | 87.119 | 256 | 38.25 | 10.88 |
| V | 2 | 1.665 | 36.551 | 53.168 | 85.693 | 692 | 10.72 | 3.03 |
| V | 2 | 1.666 | 36.635 | 53.216 | 85.719 | 694 | 10.75 | 3.04 |
| Ta | 2 | 1.807 | 16.760 | 42.207 | 79.372 | 533 | 0.73 | 0.19 |
| Ta | 2 | 1.799 | 16.657 | 42.188 | 79.364 | 532 | 0.72 | 0.19 |
| Au | 2 | 2.003 | 10.214 | 40.063 | 78.220 | 210 | 0.25 | 0.06 |
| Au | 2 | 1.977 | 10.231 | 40.202 | 78.298 | 235 | 0.28 | 0.07 |
| Au | 1 | 2.101 | 9.400 | 39.795 | 78.076 | 164 | 0.20 | 0.05 |
| Au | 2 | 2.032 | 9.439 | 39.922 | 78.147 | 187 | 0.22 | 0.06 |
| Au | 1 | 2.105 | 9.356 | 39.781 | 78.069 | 162 | 0.20 | 0.05 |

### Limits

The motion is harmonic, so the peaks are symmetric. These values have no error bar of their own. No separate long-range electric term is added to the phonons, so the splitting of longitudinal from transverse optical modes is missing at Γ and rough near it.

## Optical properties of TaVAu2O6 in polymorph F3

Values are for ordering F3-1 (C2) alone. It stands for 100% of this polymorph's weight at 300 K, which includes any orderings that have no DFT of their own.

#### Set-up

The cell has 40 atoms, and these vectors in Å, which fix the axes x, y and z and all fractional coordinates: a₁ = (0.0000, 5.3020, 0.0000); a₂ = (-0.4911, 0.0000, 5.7857); a₃ = (17.4434, -2.6510, -0.0010). The ground state is that of r²SCAN+rVV10 in VASP, at 600 eV on a 3×3×1 mesh, with 400 valence electrons.

```
       N       E                     dE             d eps       ncg     rms          rms(c)
DAV:   1    -0.879411646569E+03   -0.87941E+03   -0.13694E+01  4272   0.300E+01    0.808E+01
DAV:   2    -0.879630473634E+03   -0.21883E+00   -0.43728E+00  4360   0.390E+01    0.510E+01
DAV:   3    -0.893139347669E+03   -0.13509E+02   -0.27416E+01  4408   0.114E+02    0.269E+01
DAV:   4    -0.879037275489E+03    0.14102E+02   -0.10132E+01  4348   0.448E+01    0.847E+00
DAV:   5    -0.878420014041E+03    0.61726E+00   -0.37116E+00  4440   0.214E+01    0.349E+00
DAV:   6    -0.878366520965E+03    0.53493E-01   -0.65971E-01  4504   0.947E+00    0.164E+00
DAV:   7    -0.878362354311E+03    0.41667E-02   -0.90903E-02  4544   0.308E+00    0.122E+00
DAV:   8    -0.878363443260E+03   -0.10889E-02   -0.16780E-02  4664   0.923E-01    0.981E-01
DAV:   9    -0.878363790679E+03   -0.34742E-03   -0.50730E-03  4512   0.373E-01    0.396E-01
DAV:  10    -0.878363690593E+03    0.10009E-03   -0.32756E-03  4296   0.472E-01    0.176E-01
DAV:  11    -0.878363635307E+03    0.55286E-04   -0.10915E-03  4064   0.317E-01    0.882E-02
DAV:  12    -0.878363648373E+03   -0.13066E-04   -0.22321E-04  3696   0.177E-01    0.687E-02
DAV:  13    -0.878363653305E+03   -0.49322E-05   -0.67564E-05  2280   0.754E-02
   1 F= -.87836365E+03 E0= -.87836365E+03  d E =-.745636E-38
```

Its density was then held while many empty bands were found on other meshes. ε₂ is the sum of the squared dipoles of all the vertical transitions at each energy, broadened by Gaussians of 0.1 eV, since tetrahedra need too much memory in so large a cell. This treats electrons and holes as independent, so it has no excitons, no local fields and no transitions that need a phonon. These are the optical run's main settings.

```
ENCUT = 600
NBANDS = 359
ISMEAR = 0
SIGMA = 0.1
METAGGA = R2SCAN
LUSE_VDW = True
BPARAM = 11.95
CPARAM = 0.0093
ICHARG = 11
LOPTICS = True
OMEGAMAX = 120
NEDOS = 12001
CSHIFT = 1e-06
```

#### Convergence

Both meshes are moved off Γ by half a step, along each axis that has more than one point. A point that lies right on a light band's edge gives that edge too much weight. Here the edge isn't at Γ, so the mesh whose least direct gap is nearer the true one may overshoot, and the other fall short.

On the 4×3×1 mesh VASP's real part begins with the static tensor:

```
  frequency dependent      REAL DIELECTRIC FUNCTION (independent particle, no local field effects) density-density
     E(ev)        X           Y           Z
    0.000000    7.602750    8.124019    8.215960
```

On the 5×4×2 mesh VASP's real part begins with the static tensor:

```
  frequency dependent      REAL DIELECTRIC FUNCTION (independent particle, no local field effects) density-density
     E(ev)        X           Y           Z
    0.000000    7.654295    8.172323    8.625826
```

| Mesh | Distinct points | Bands | Complete to (eV) | Least direct gap (eV) | ε₁(0) along x | Along y | Along z | Mean |
| --- | --- | --- | --- | --- | --- | --- | --- | --- |
| 4×3×1 | 6 | 360 | 23.35 | 1.382 | 7.600 | 8.120 | 8.214 | 7.978 |
| 5×4×2 | 18 | 368 | 23.79 | 1.216 | 7.652 | 8.169 | 8.622 | 8.148 |

A run is complete up to its top band's lowest level, measured from the valence top. VASP rounds the number of bands up to suit its processors, so two meshes can have unlike numbers. The finer mesh is the one used from here on. As a check, the static limit was also summed directly from the dipoles at the mesh's points, as ε = 1 + (8π e²/V) Σ w r²/ΔE, where r² is the squared dipole as a mean over x, y and z, with e² = 14.400 eV Å, V = 535.08 Å³ and w each point's weight with its spins. That gives 8.148, against 8.151 from VASP. Up to 21 eV, where both runs are complete, this sum is 7.780 on the coarser mesh and 7.933 on the finer. The table shows how this sum and the oscillator strengths build up with the transitions' energy.

| Up to (eV) | ε₁(0) so far | Electrons' worth of strength |
| --- | --- | --- |
| 2 | 1.550 | 0.69 |
| 3 | 2.950 | 3.95 |
| 4 | 4.003 | 8.91 |
| 5 | 5.035 | 17.12 |
| 6 | 5.872 | 26.81 |
| 7 | 6.386 | 35.17 |
| 8 | 6.729 | 42.58 |
| 9 | 6.955 | 48.87 |
| 10 | 7.116 | 54.51 |
| 12 | 7.363 | 66.08 |
| 14 | 7.543 | 77.85 |
| 16 | 7.684 | 90.14 |
| 18 | 7.791 | 102.08 |
| 20 | 7.890 | 115.84 |
| 22 | 7.971 | 129.66 |
| 24 | 8.026 | 140.96 |
| 26 | 8.066 | 150.64 |
| 28 | 8.086 | 156.28 |
| 30 | 8.094 | 158.83 |
| all | 8.148 | 201.16 |

A complete set of bands would give about the cell's 400 electrons, so 199 are missing, all in transitions above 23.79 eV. One electron's strength at the energy ΔE adds (4π e² ħ²/mV)/ΔE² = 2.58 eV²/ΔE² to the static permittivity. So the permittivity here is too low, by at most 199 × 2.58/23.79² = 0.91, and by less as far as those transitions lie higher.

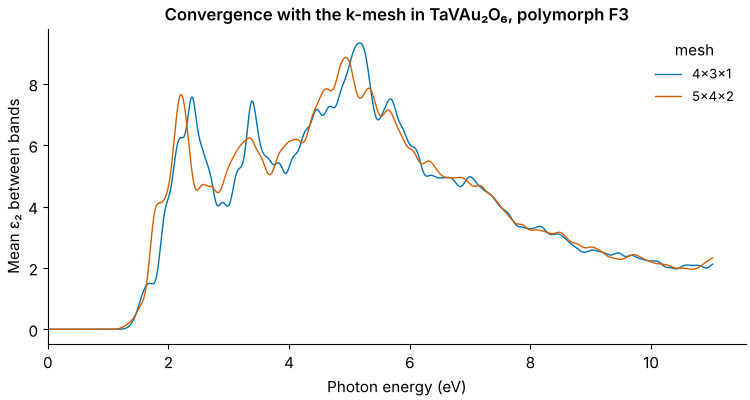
The mean ε₂ of transitions between bands on each k-mesh, as calculated, with no shift and no further smoothing.

#### The gap

The band edges were sought on the finer mesh and in a further run at the held density, at Γ and at the band edges' own points. These are VASP's levels in eV round the gap, where the edges and the least direct gap lie.

```
 k-point     2 :       0.4000    0.0000    0.0000
  band No.  band energies     occupation
    199       4.9639      2.00000
    200       5.1615      2.00000
    201       6.2126      0.00000
    202       6.4383      0.00000
 k-point     3 :       0.4000    0.0000    0.5000
  band No.  band energies     occupation
    199       4.9631      2.00000
    200       5.1612      2.00000
    201       6.1908      0.00000
    202       6.4693      0.00000
```

So r²SCAN+rVV10 has the valence top at (0.4, 0, 0) and the conduction bottom at (0.4, 0, 0.5), and its gap is 6.1908 − 5.1615 = 1.029 eV. The least direct gap is 1.030 eV, at (0.4, 0, 0.5).

A semilocal functional tends to make gaps too narrow, so the levels were calculated again in the hybrid HSE06. A gap needs fewer k-points than a spectrum does. It was run at 500 eV on a 3×3×1 mesh, with the band edges' own points added at no weight where the mesh lacks them. r²SCAN was run first with the same settings and no rVV10, to give the starting orbitals and a gap to compare with.

```
 k-point     6 :       0.4000    0.0000    0.0000
  band No.  band energies     occupation
    199       4.9781      2.00000
    200       5.1765      1.99955
    201       6.2336      0.00000
    202       6.4586      0.00000
 k-point     7 :       0.4000    0.0000    0.5000
  band No.  band energies     occupation
    199       4.9774      2.00000
    200       5.1764      1.99956
    201       6.2121      0.00000
    202       6.4891      0.00000
```

Its gap is 6.2121 − 5.1765 = 1.036 eV, and its least direct gap among these few points 1.036 eV. The hybrid then took these settings and cycles.

```
ENCUT = 500
NBANDS = 232
GGA = PE
LHFCALC = True
HFSCREEN = 0.20787
PRECFOCK = Fast
```

```
       N       E                     dE             d eps       ncg     rms          rms(c)
DAV:   1    -0.363357966883E+03   -0.36336E+03   -0.89694E+00  5896   0.278E+01    0.126E+02
DAV:   2    -0.363148264763E+03    0.20970E+00   -0.12372E+00  5992   0.114E+01    0.160E+02
DAV:   3    -0.363212669359E+03   -0.64405E-01   -0.41969E-01  6152   0.519E+00    0.168E+02
DAV:   4    -0.363191639071E+03    0.21030E-01   -0.10383E-01  5856   0.314E+00    0.149E+02
DAV:   5    -0.363198669896E+03   -0.70308E-02   -0.42162E-02  5376   0.130E+00    0.129E+02
DAV:   6    -0.363199696951E+03   -0.10271E-02   -0.10600E-02  3744   0.121E+00    0.103E+02
DAV:   7    -0.363201284748E+03   -0.15878E-02   -0.40156E-03  2556   0.579E-01    0.813E+01
DAV:   8    -0.363202353386E+03   -0.10686E-02   -0.27554E-03  2356   0.559E-01    0.631E+01
DAV:   9    -0.363203597940E+03   -0.12446E-02   -0.68557E-03  3520   0.384E-01    0.570E+01
DAV:  10    -0.363204351368E+03   -0.75343E-03   -0.15167E-03  2284   0.418E-01    0.444E+01
DAV:  11    -0.363204815752E+03   -0.46438E-03   -0.11055E-03  2224   0.303E-01    0.347E+01
DAV:  12    -0.363205121187E+03   -0.30543E-03   -0.77331E-04  2104   0.332E-01
   1 F= -.36320512E+03 E0= -.36320512E+03  d E =-.135155E-19
```

These are its levels at every point that was run.

```
 k-point     1 :       0.0000    0.0000    0.0000
  band No.  band energies     occupation
    199       4.4861      2.00000
    200       4.5715      2.00000
    201       6.8330      0.00000
    202       6.8615      0.00000
 k-point     2 :       0.3333    0.0000    0.0000
  band No.  band energies     occupation
    199       4.5795      2.00000
    200       4.7945      2.00000
    201       6.5667      0.00000
    202       6.7673      0.00000
 k-point     3 :       0.0000    0.3333    0.0000
  band No.  band energies     occupation
    199       4.3323      2.00000
    200       4.4991      2.00000
    201       6.7329      0.00000
    202       6.7957      0.00000
 k-point     4 :       0.3333    0.3333    0.0000
  band No.  band energies     occupation
    199       4.0766      2.00000
    200       4.1299      2.00000
    201       6.6530      0.00000
    202       6.7722      0.00000
 k-point     5 :      -0.3333    0.3333    0.0000
  band No.  band energies     occupation
    199       4.0443      2.00000
    200       4.1583      2.00000
    201       6.7104      0.00000
    202       6.7654      0.00000
 k-point     6 :       0.4000    0.0000    0.0000
  band No.  band energies     occupation
    199       4.6354      2.00000
    200       4.8882      1.99999
    201       6.5699      0.00000
    202       6.8106      0.00000
 k-point     7 :       0.4000    0.0000    0.5000
  band No.  band energies     occupation
    199       4.6355      2.00000
    200       4.8880      1.99999
    201       6.5469      0.00000
    202       6.8439      0.00000
```

The valence top lies at (0.4, 0, 0) and the conduction bottom at (0.4, 0, 0.5), so the gap is 6.5469 − 4.8882 = 1.659 eV. Among these points the least direct gap is 1.659 eV, at (0.4, 0, 0.5). At the same settings the hybrid thus changes the gap by +0.623 eV. Those settings, with no rVV10, a lower cutoff and fewer points, take the gap from r²SCAN+rVV10's 1.029 to 1.036 eV, which no error bar here covers. Against the gap of the spectrum's own bands, HSE06's lies 1.6587 − 1.0293 = 0.6294 eV higher. Moving all their empty levels up by that puts their least direct gap at 1.030 + 0.629 = 1.66 eV.

For an error bar both were run again on a 2×2×1 mesh. First r²SCAN, then HSE06:

```
 k-point     2 :       0.5000    0.0000    0.0000
  band No.  band energies     occupation
    199       5.0053      2.00000
    200       5.2300      2.00000
    201       6.2625      0.00000
    202       6.4802      0.00000
 k-point     6 :       0.4000    0.0000    0.5000
  band No.  band energies     occupation
    199       4.9714      2.00000
    200       5.1695      2.00000
    201       6.2338      0.00000
    202       6.5172      0.00000
```

```
 k-point     2 :       0.5000    0.0000    0.0000
  band No.  band energies     occupation
    199       4.6533      2.00000
    200       4.9309      2.00000
    201       6.5891      0.00000
    202       6.8402      0.00000
 k-point     6 :       0.4000    0.0000    0.5000
  band No.  band energies     occupation
    199       4.6111      2.00000
    200       4.8573      2.00000
    201       6.5567      0.00000
    202       6.8646      0.00000
```

Here the gaps are 6.2338 − 5.2300 = 1.004 eV and 6.5567 − 4.9309 = 1.626 eV, so the hybrid's change is +0.622 eV. HSE06's gaps on the two meshes differ by |1.6587 − 1.6258| = 0.0329 eV.

Heavy atoms' orbitals make up part of the band edges, so r²SCAN was also run with spinors and spin–orbit coupling, self-consistently on a 2×2×1 mesh with the band edges' own points added. Without the coupling it gave edges that are already printed above. These are the edges with it, where each level holds one electron.

```
 k-point     2 :       0.5000    0.0000    0.0000
  band No.  band energies     occupation
    397       5.0922      1.00000
    398       5.0922      1.00000
    399       5.3092      1.00000
    400       5.3092      1.00000
    401       6.2681      0.00000
    402       6.2681      0.00000
    403       6.4853      0.00000
    404       6.4853      0.00000
 k-point     6 :       0.4000    0.0000    0.5000
  band No.  band energies     occupation
    397       5.0454      1.00000
    398       5.0629      1.00000
    399       5.2451      1.00000
    400       5.2470      1.00000
    401       6.2368      0.00000
    402       6.2397      0.00000
    403       6.5142      0.00000
    404       6.5194      0.00000
```

The gap goes from 6.2338 − 5.2300 = 1.004 eV to 6.2368 − 5.3092 = 0.928 eV, a change of -0.076 eV. Added to HSE06's gap, that gives 1.58 eV. The spectrum below leaves the coupling out.

#### Which transitions are allowed

A transition's oscillator strength along an axis is f = ΔE |r|² / (ħ²/2m), with r the dipole between its two states, read from VASP's file WAVEDER. It is added up over degenerate levels, for one spin. ħ²/2m is 3.810 eV Å². Here and below, physical constants are CODATA's. V1 is the highest filled band and C1 the lowest empty one. Here a transition counts as allowed if f reaches 0.05 along some axis, as forbidden if it stays under 0.001, and as weak in between. These are the lowest at the points of the further run, among those from at most the 11 highest filled bands to at most the 7 lowest empty ones, with r²SCAN+rVV10's own energies.

At (0.3, -0.125, 0.25):

| ΔE (eV) | From | To | r² along x, y, z (Å²) | f along x | f along y | f along z | Kind |
| --- | --- | --- | --- | --- | --- | --- | --- |
| 1.216 | V1 (Au d 66% and O p 20%) | C1 (V d 50%, Ta d 18% and O p 12%) | 0.0087, 0.0077, 0.0200 | 0.0028 | 0.0024 | 0.0064 | weak |
| 1.400 | V2 (Au d 66% and O p 17%) | C1 (V d 50%, Ta d 18% and O p 12%) | 0.0852, 0.0091, 0.0085 | 0.0313 | 0.0034 | 0.0031 | weak |
| 1.474 | V1 (Au d 66% and O p 20%) | C2 (V d 56%, O p 16% and Ta d 12%) | 0.0292, 0.0352, 0.0683 | 0.0113 | 0.0136 | 0.0264 | weak |
| 1.484 | V1 (Au d 66% and O p 20%) | C3 (V d 57% and O p 16%) | 0.0469, 0.0353, 0.0108 | 0.0183 | 0.0138 | 0.0042 | weak |
| 1.600 | V1 (Au d 66% and O p 20%) | C4 (V d 62% and O p 19%) | 0.0241, 0.0750, 0.0698 | 0.0101 | 0.0315 | 0.0293 | weak |
| 1.657 | V2 (Au d 66% and O p 17%) | C2 (V d 56%, O p 16% and Ta d 12%) | 0.0073, 0.1171, 0.0640 | 0.0032 | 0.0510 | 0.0278 | allowed |
| 1.668 | V2 (Au d 66% and O p 17%) | C3 (V d 57% and O p 16%) | 0.0140, 0.0634, 0.0335 | 0.0061 | 0.0278 | 0.0146 | weak |
| 1.671 | V1 (Au d 66% and O p 20%) | C5 (V d 51%, O p 18% and Au d 11%) | 0.0250, 0.0052, 0.0049 | 0.0110 | 0.0023 | 0.0022 | weak |
| 1.771 | V1 (Au d 66% and O p 20%) | C6 (V d 65% and O p 19%) | 0.3452, 0.0004, 0.0009 | 0.1605 | 0.0002 | 0.0004 | allowed |
| 1.784 | V2 (Au d 66% and O p 17%) | C4 (V d 62% and O p 19%) | 0.0009, 0.0167, 0.0361 | 0.0004 | 0.0078 | 0.0169 | weak |
| 1.822 | V3 (Au d 70% and O p 16%) | C1 (V d 50%, Ta d 18% and O p 12%) | 0.0093, 0.0031, 0.3030 | 0.0044 | 0.0015 | 0.1449 | allowed |
| 1.855 | V2 (Au d 66% and O p 17%) | C5 (V d 51%, O p 18% and Au d 11%) | 0.0410, 0.0067, 0.0349 | 0.0199 | 0.0032 | 0.0170 | weak |

At (0.4, 0, 0):

| ΔE (eV) | From | To | r² along x, y, z (Å²) | f along x | f along y | f along z | Kind |
| --- | --- | --- | --- | --- | --- | --- | --- |
| 1.051 | V1 (Au d 67% and O p 17%) | C1 (V d 45%, Ta d 19%, O p 13% and Au d 12%) | 0.2025, 0.0018, 0.0017 | 0.0559 | 0.0005 | 0.0005 | allowed |
| 1.249 | V2 (Au d 67% and O p 19%) | C1 (V d 45%, Ta d 19%, O p 13% and Au d 12%) | 0.0106, 0.0460, 0.0862 | 0.0035 | 0.0151 | 0.0283 | weak |
| 1.277 | V1 (Au d 67% and O p 17%) | C2 (V d 52%, Ta d 18% and O p 14%) | 0.0552, 0.0618, 0.0504 | 0.0185 | 0.0207 | 0.0169 | weak |
| 1.287 | V3 (Au d 66% and O p 16%) | C1 (V d 45%, Ta d 19%, O p 13% and Au d 12%) | 0.0515, 0.0196, 0.0007 | 0.0174 | 0.0066 | 0.0002 | weak |
| 1.309 | V1 (Au d 67% and O p 17%) | C3 (V d 52%, O p 14%, Ta d 13% and Au d 12%) | 0.1099, 0.0176, 0.0199 | 0.0378 | 0.0060 | 0.0068 | weak |
| 1.472 | V4 (Au d 67% and O p 25%) | C1 (V d 45%, Ta d 19%, O p 13% and Au d 12%) | 0.0024, 0.0003, 0.0057 | 0.0009 | 0.0001 | 0.0022 | weak |
| 1.474 | V2 (Au d 67% and O p 19%) | C2 (V d 52%, Ta d 18% and O p 14%) | 0.2117, 0.0012, 0.0893 | 0.0819 | 0.0004 | 0.0346 | allowed |
| 1.506 | V2 (Au d 67% and O p 19%) | C3 (V d 52%, O p 14%, Ta d 13% and Au d 12%) | 0.0218, 0.1389, 0.0283 | 0.0086 | 0.0549 | 0.0112 | allowed |
| 1.513 | V3 (Au d 66% and O p 16%) | C2 (V d 52%, Ta d 18% and O p 14%) | 0.0004, 0.1668, 0.0586 | 0.0001 | 0.0662 | 0.0233 | allowed |
| 1.545 | V3 (Au d 66% and O p 16%) | C3 (V d 52%, O p 14%, Ta d 13% and Au d 12%) | 0.0887, 0.0253, 0.0181 | 0.0360 | 0.0103 | 0.0074 | weak |
| 1.572 | V1 (Au d 67% and O p 17%) | C4 (V d 58%, O p 15% and Ta d 15%) | 0.0616, 0.2065, 0.0033 | 0.0254 | 0.0852 | 0.0014 | allowed |
| 1.651 | V1 (Au d 67% and O p 17%) | C5 (V d 43%, O p 18% and Au d 17%) | 0.4070, 0.0011, 0.0389 | 0.1764 | 0.0005 | 0.0168 | allowed |

At (0.4, 0, 0.5):

| ΔE (eV) | From | To | r² along x, y, z (Å²) | f along x | f along y | f along z | Kind |
| --- | --- | --- | --- | --- | --- | --- | --- |
| 1.030 | V1 (Au d 67% and O p 17%) | C1 (V d 45%, Ta d 20%, O p 12% and Au d 12%) | 0.1848, 0.0010, 0.0169 | 0.0499 | 0.0003 | 0.0046 | weak |
| 1.228 | V2 (Au d 67% and O p 19%) | C1 (V d 45%, Ta d 20%, O p 12% and Au d 12%) | 0.0011, 0.0669, 0.0587 | 0.0004 | 0.0215 | 0.0189 | weak |
| 1.264 | V3 (Au d 66% and O p 16%) | C1 (V d 45%, Ta d 20%, O p 12% and Au d 12%) | 0.0646, 0.0037, 0.0371 | 0.0214 | 0.0012 | 0.0123 | weak |
| 1.308 | V1 (Au d 67% and O p 17%) | C2 (V d 53%, Ta d 18% and O p 14%) | 0.0671, 0.0801, 0.0668 | 0.0231 | 0.0275 | 0.0229 | weak |
| 1.322 | V1 (Au d 67% and O p 17%) | C3 (V d 53%, O p 15% and Au d 12%) | 0.1123, 0.0114, 0.0024 | 0.0390 | 0.0040 | 0.0008 | weak |
| 1.450 | V4 (Au d 68% and O p 25%) | C1 (V d 45%, Ta d 20%, O p 12% and Au d 12%) | 0.0021, 0.0014, 0.0044 | 0.0008 | 0.0005 | 0.0017 | weak |
| 1.506 | V2 (Au d 67% and O p 19%) | C2 (V d 53%, Ta d 18% and O p 14%) | 0.2278, 0.0098, 0.0033 | 0.0901 | 0.0039 | 0.0013 | allowed |
| 1.520 | V2 (Au d 67% and O p 19%) | C3 (V d 53%, O p 15% and Au d 12%) | 0.0270, 0.0716, 0.0666 | 0.0108 | 0.0286 | 0.0266 | weak |
| 1.543 | V3 (Au d 66% and O p 16%) | C2 (V d 53%, Ta d 18% and O p 14%) | 0.0151, 0.1997, 0.1044 | 0.0061 | 0.0809 | 0.0423 | allowed |
| 1.557 | V3 (Au d 66% and O p 16%) | C3 (V d 53%, O p 15% and Au d 12%) | 0.0666, 0.0441, 0.0143 | 0.0272 | 0.0180 | 0.0058 | weak |
| 1.566 | V1 (Au d 67% and O p 17%) | C4 (V d 57%, Ta d 16% and O p 15%) | 0.0678, 0.1894, 0.0067 | 0.0279 | 0.0778 | 0.0027 | allowed |
| 1.652 | V1 (Au d 67% and O p 17%) | C5 (V d 41%, O p 19% and Au d 17%) | 0.4553, 0.0019, 0.0146 | 0.1974 | 0.0008 | 0.0063 | allowed |

At Γ:

| ΔE (eV) | From | To | r² along x, y, z (Å²) | f along x | f along y | f along z | Kind |
| --- | --- | --- | --- | --- | --- | --- | --- |
| 1.549 | V1 (Au d 73% and O p 14%) | C1 (V d 48%, Ta d 29% and O p 11%) | 0.0000, 0.1054, 0.0000 | 0.0000 | 0.0429 | 0.0000 | weak |
| 1.570 | V1 (Au d 73% and O p 14%) | C2 (V d 51%, Ta d 27% and O p 12%) | 0.0114, 0.0000, 0.1665 | 0.0047 | 0.0000 | 0.0686 | allowed |
| 1.636 | V1 (Au d 73% and O p 14%) | C3 (V d 52%, Au d 15% and O p 12%) | 0.1276, 0.0000, 0.0033 | 0.0548 | 0.0000 | 0.0014 | allowed |
| 1.640 | V2 (Au d 72% and O p 14%) | C1 (V d 48%, Ta d 29% and O p 11%) | 0.0000, 0.0180, 0.0000 | 0.0000 | 0.0078 | 0.0000 | weak |
| 1.660 | V2 (Au d 72% and O p 14%) | C2 (V d 51%, Ta d 27% and O p 12%) | 0.4333, 0.0000, 0.0642 | 0.1888 | 0.0000 | 0.0280 | allowed |
| 1.669 | V3 (Au d 74% and O p 15%) | C1 (V d 48%, Ta d 29% and O p 11%) | 0.1285, 0.0000, 0.2094 | 0.0563 | 0.0000 | 0.0917 | allowed |
| 1.689 | V3 (Au d 74% and O p 15%) | C2 (V d 51%, Ta d 27% and O p 12%) | 0.0000, 0.0857, 0.0000 | 0.0000 | 0.0380 | 0.0000 | weak |
| 1.726 | V2 (Au d 72% and O p 14%) | C3 (V d 52%, Au d 15% and O p 12%) | 0.0035, 0.0000, 0.0006 | 0.0016 | 0.0000 | 0.0003 | weak |
| 1.746 | V4 (Au d 69% and O p 17%) | C1 (V d 48%, Ta d 29% and O p 11%) | 0.4032, 0.0000, 0.0069 | 0.1848 | 0.0000 | 0.0032 | allowed |
| 1.755 | V3 (Au d 74% and O p 15%) | C3 (V d 52%, Au d 15% and O p 12%) | 0.0000, 0.0266, 0.0000 | 0.0000 | 0.0123 | 0.0000 | weak |
| 1.767 | V4 (Au d 69% and O p 17%) | C2 (V d 51%, Ta d 27% and O p 12%) | 0.0000, 0.0625, 0.0000 | 0.0000 | 0.0290 | 0.0000 | weak |
| 1.783 | V5 (Au d 71% and O p 15%) | C1 (V d 48%, Ta d 29% and O p 11%) | 0.0000, 0.0659, 0.0000 | 0.0000 | 0.0308 | 0.0000 | weak |

The lowest transition, at (0.4, 0, 0.5), goes from Au d 67% and O p 17% to V d 45%, Ta d 20%, O p 12% and Au d 12%. It is weak, with f = 0.050 along x. The lowest allowed one at the points listed lies 0.021 eV higher, at (0.4, 0, 0).

#### The spectrum

These are rows of VASP's imaginary part, every 0.1 eV and then every 0.5, on the 5×4×2 mesh, from just under the gap, before any shift.

```
  frequency dependent IMAGINARY DIELECTRIC FUNCTION (independent particle, no local field effects) density-density
     E(ev)      X         Y         Z
    0.800000    0.000000    0.000000    0.000000
    0.900000    0.000000    0.000000    0.000001
    1.000000    0.000066    0.000090    0.000137
    1.100000    0.003115    0.004297    0.004703
    1.200000    0.043840    0.039031    0.029802
    1.300000    0.235066    0.105998    0.069841
    1.400000    0.493522    0.234242    0.212615
    1.500000    0.692778    0.611173    0.646945
    1.600000    0.791594    1.106208    1.357094
    1.700000    1.465150    2.464106    3.864619
    1.800000    2.867838    4.752770    4.470887
    1.900000    2.980645    5.938419    3.670087
    2.000000    2.842128    5.479641    5.530137
    2.100000    2.888041    5.921115   10.082752
    2.200000    2.874125    6.695934   13.338109
    2.300000    2.817315    6.534574   10.915826
    2.400000    1.827341    5.703162    7.591011
    2.500000    1.563720    5.821178    6.432149
    2.600000    2.016766    6.128529    5.836614
    2.700000    2.287575    5.450252    6.095090
    2.800000    2.317262    5.046535    6.126836
    2.900000    2.481960    5.305632    6.432104
    3.000000    2.518644    6.120250    7.194302
    3.100000    2.633112    6.349452    8.016602
    3.200000    3.175861    7.247475    7.792068
    3.300000    3.471128    7.529617    7.583886
    3.400000    3.037937    7.697024    7.567949
    3.500000    2.792017    7.755778    6.730741
    3.600000    3.008040    6.653953    6.285652
    3.700000    3.387946    6.020830    5.656938
    3.800000    4.038762    6.897152    5.657138
    3.900000    4.838230    6.999968    5.960907
    4.000000    5.306717    6.584953    6.437560
    4.100000    6.207982    5.863426    6.504944
    4.200000    6.572040    5.723998    6.010140
    4.300000    7.025626    6.098826    5.948372
    4.400000    8.053576    6.477103    6.573024
    4.500000    8.535806    6.144252    7.774764
    4.600000    8.911759    6.660760    7.927620
    4.700000    9.190764    6.937873    7.169391
    4.800000    9.954794    7.280747    7.514490
    4.900000   10.452509    8.014419    7.987914
    5.000000   10.975486    7.452908    7.637903
    5.100000   10.814288    6.210758    6.545079
    5.200000   10.621822    5.730169    6.252195
    5.300000   11.491977    6.111708    5.838159
    5.400000   11.209965    5.943453    5.591767
    5.500000   10.319401    5.459849    5.167744
    5.600000   10.358269    5.544217    5.384199
    5.700000   10.011527    5.762557    5.280514
    5.800000    9.403013    5.585261    4.763574
    5.900000    8.854923    5.401454    4.194263
    6.000000    8.371745    5.123480    4.122147
    6.100000    8.455990    4.589751    4.010571
    6.200000    8.623533    3.827288    3.744097
    6.300000    8.933883    3.919896    3.581576
    6.400000    8.423879    4.163703    3.424506
    6.500000    7.827586    3.997313    3.386138
    6.600000    7.210964    3.960802    3.684246
    6.700000    7.176466    3.853371    3.778669
    6.800000    7.223124    3.905012    3.730485
    6.900000    6.904538    4.128724    3.670764
    7.000000    6.582040    4.116911    3.497585
    7.100000    6.385953    3.883114    3.709703
    7.200000    6.201243    3.892820    3.854991
    7.300000    6.057461    3.854128    3.424157
    7.400000    5.906909    3.803730    3.101002
    7.500000    5.531823    3.654153    2.896495
    7.600000    5.165939    3.388342    2.818310
    7.700000    4.872394    3.098817    2.675493
    7.800000    4.750214    3.027279    2.475243
    7.900000    4.726593    2.975647    2.401454
    8.000000    4.382950    2.892195    2.440076
    8.100000    4.297944    2.943172    2.473940
    8.200000    3.898237    3.090212    2.617765
    8.300000    3.521782    3.071316    2.837212
    8.400000    3.404778    3.070221    2.902217
    8.500000    3.394108    3.201722    2.867130
    8.600000    3.122129    3.012255    2.786349
    8.700000    2.930831    2.948025    2.604712
    8.800000    2.847233    3.010943    2.437205
    8.900000    2.836313    2.835221    2.287372
    9.000000    2.981750    2.738105    2.327513
    9.100000    2.887560    2.661667    2.319069
    9.200000    2.781707    2.500052    2.220023
    9.300000    2.664179    2.341492    2.074516
    9.400000    2.595606    2.316641    2.014214
    9.500000    2.503406    2.273657    2.077492
    9.600000    2.483726    2.270825    2.274389
    9.700000    2.447867    2.232898    2.598045
    9.800000    2.397702    2.125930    2.619766
    9.900000    2.245832    2.050392    2.540848
   10.000000    2.174135    2.034373    2.379363
   10.100000    2.217111    2.029663    2.162644
   10.200000    2.248949    1.990884    2.113149
   10.300000    2.209735    1.957361    2.044827
   10.400000    2.138384    1.921874    1.951144
   10.500000    2.163818    1.924690    1.885898
   10.600000    2.218450    1.854041    1.846385
   10.700000    2.102962    1.886441    1.874576
   10.800000    2.067535    2.052663    1.955848
   10.900000    2.073091    2.437119    2.032257
   11.000000    2.150138    2.668844    2.123761
   11.500000    2.226790    2.184298    2.136143
   12.000000    2.215499    2.045303    1.994828
   12.500000    1.873633    1.653543    2.044054
   13.000000    1.706349    1.935770    1.694645
   13.500000    1.725582    1.940202    1.820352
   14.000000    1.386105    2.100472    1.828098
   14.500000    1.403256    1.614578    1.809574
   15.000000    1.567300    1.922186    1.916238
   15.500000    1.514829    1.564225    1.667308
   16.000000    1.485063    1.771445    1.386870
   16.500000    1.447082    1.444042    1.488841
   17.000000    1.349454    1.399930    1.358939
   17.500000    1.296287    1.366214    1.476969
   18.000000    1.294357    1.477247    1.678362
   18.500000    1.217921    1.523042    1.709197
   19.000000    1.193171    1.631654    1.630063
   19.500000    1.255155    1.453822    1.587239
   20.000000    1.359558    1.388086    2.014485
   20.500000    1.359604    1.694034    1.364194
   21.000000    1.324265    1.311549    1.379906
   21.500000    1.279950    1.195397    1.243783
   22.000000    1.213014    1.057445    1.174837
   22.500000    1.063660    0.949014    1.092092
   23.000000    0.997993    0.913736    1.029446
   23.500000    0.820559    0.962949    1.008423
```

Every transition under 30 eV was moved up by the 0.629 eV that brings the gap to HSE06's, with its dipole kept, and ε₁ was found again. That takes the mean static permittivity from 8.15 to 7.20, with principal values from 6.88 to 7.53.

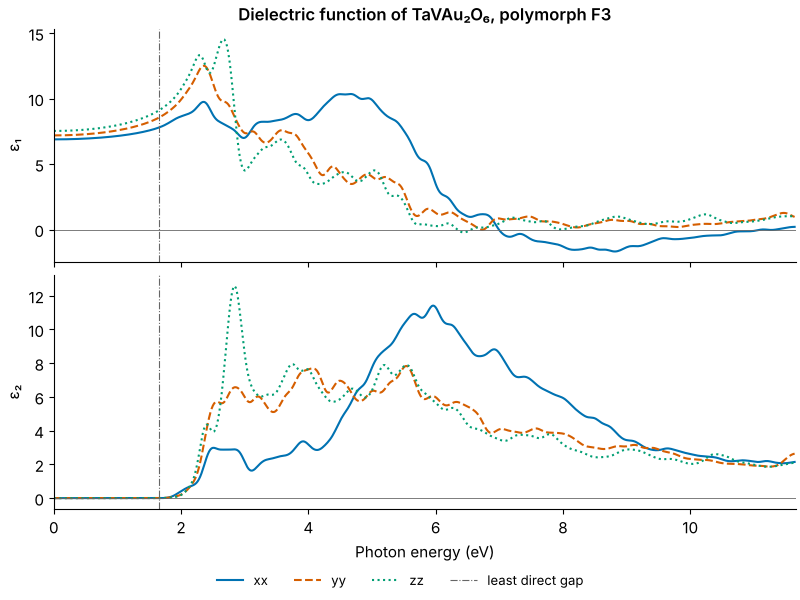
The real (top) and imaginary (bottom) diagonal parts of the dielectric tensor from independent transitions in r²SCAN+rVV10, moved up by 0.63 eV to HSE06's gap, smoothed by 0.05 eV.

The table gives the tensor that results, in the axes above, each value as a mean over 0.02 eV. The complex index is n + ik = √ε, the absorption coefficient is α = 4πk/λ, and the reflectance face on is |(√ε − 1)/(√ε + 1)|². In the table n, k and α are those of the mean of the tensor's diagonal, and R is the mean over its three principal polarisations.

| Energy (eV) | ε₁ xx | ε₁ yy | ε₁ zz | ε₁ xz | ε₂ xx | ε₂ yy | ε₂ zz | ε₂ xz | n | k | α (1/µm) | R (%) |
| --- | --- | --- | --- | --- | --- | --- | --- | --- | --- | --- | --- | --- |
| 0.0 | 6.89 | 7.19 | 7.53 | -0.06 | 0.00 | 0.00 | 0.00 | 0.00 | 2.684 | 0.000 | 0.00 | 20.9 |
| 0.5 | 6.95 | 7.28 | 7.63 | -0.06 | 0.00 | 0.00 | 0.00 | 0.00 | 2.699 | 0.000 | 0.00 | 21.1 |
| 0.7 | 7.01 | 7.37 | 7.73 | -0.06 | 0.00 | 0.00 | 0.00 | 0.00 | 2.714 | 0.000 | 0.00 | 21.3 |
| 0.8 | 7.04 | 7.42 | 7.80 | -0.07 | 0.00 | 0.00 | 0.00 | 0.00 | 2.724 | 0.000 | 0.00 | 21.4 |
| 0.9 | 7.09 | 7.49 | 7.88 | -0.07 | 0.00 | 0.00 | 0.00 | 0.00 | 2.736 | 0.000 | 0.00 | 21.6 |
| 1.0 | 7.14 | 7.57 | 7.97 | -0.07 | 0.00 | 0.00 | 0.00 | 0.00 | 2.750 | 0.000 | 0.00 | 21.8 |
| 1.1 | 7.20 | 7.66 | 8.08 | -0.08 | 0.00 | 0.00 | 0.00 | 0.00 | 2.765 | 0.000 | 0.00 | 22.0 |
| 1.2 | 7.27 | 7.77 | 8.20 | -0.08 | 0.00 | 0.00 | 0.00 | 0.00 | 2.784 | 0.000 | 0.00 | 22.2 |
| 1.3 | 7.36 | 7.89 | 8.34 | -0.09 | 0.00 | 0.00 | 0.00 | 0.00 | 2.804 | 0.000 | 0.00 | 22.5 |
| 1.4 | 7.45 | 8.04 | 8.51 | -0.09 | 0.00 | 0.00 | 0.00 | 0.00 | 2.829 | 0.000 | 0.00 | 22.8 |
| 1.5 | 7.57 | 8.21 | 8.71 | -0.10 | 0.00 | 0.00 | 0.00 | 0.00 | 2.857 | 0.000 | 0.00 | 23.2 |
| 1.6 | 7.70 | 8.42 | 8.95 | -0.11 | 0.00 | 0.00 | 0.00 | 0.00 | 2.891 | 0.000 | 0.00 | 23.6 |
| 1.7 | 7.88 | 8.67 | 9.24 | -0.12 | 0.00 | 0.00 | 0.00 | 0.00 | 2.932 | 0.000 | 0.00 | 24.1 |
| 1.8 | 8.12 | 9.00 | 9.61 | -0.13 | 0.02 | 0.02 | 0.02 | 0.01 | 2.985 | 0.003 | 0.06 | 24.8 |
| 1.9 | 8.44 | 9.39 | 10.07 | -0.15 | 0.16 | 0.08 | 0.06 | 0.03 | 3.050 | 0.017 | 0.32 | 25.6 |
| 2.0 | 8.65 | 9.91 | 10.72 | -0.25 | 0.42 | 0.18 | 0.15 | 0.06 | 3.124 | 0.040 | 0.81 | 26.5 |
| 2.1 | 8.81 | 10.59 | 11.54 | -0.36 | 0.64 | 0.48 | 0.51 | -0.03 | 3.212 | 0.084 | 1.80 | 27.5 |
| 2.2 | 9.03 | 11.30 | 12.56 | -0.42 | 0.76 | 0.94 | 1.02 | -0.16 | 3.314 | 0.137 | 3.05 | 28.7 |
| 2.3 | 9.67 | 12.41 | 13.73 | -0.41 | 1.14 | 1.95 | 3.03 | -0.45 | 3.467 | 0.295 | 6.87 | 30.6 |
| 2.4 | 9.80 | 12.57 | 12.04 | 0.04 | 2.49 | 4.14 | 4.78 | -0.55 | 3.432 | 0.554 | 13.48 | 31.1 |
| 2.5 | 8.66 | 11.22 | 12.04 | 0.15 | 3.09 | 5.69 | 3.60 | -0.15 | 3.321 | 0.622 | 15.75 | 30.2 |
| 2.6 | 8.23 | 9.80 | 14.13 | -0.10 | 2.85 | 5.66 | 4.77 | -0.04 | 3.341 | 0.663 | 17.46 | 30.4 |
| 2.7 | 7.97 | 9.85 | 14.89 | -0.26 | 2.89 | 5.67 | 8.53 | -0.19 | 3.406 | 0.837 | 22.89 | 31.5 |
| 2.8 | 7.74 | 9.08 | 11.52 | -0.07 | 2.87 | 6.62 | 12.85 | -0.43 | 3.276 | 1.136 | 32.24 | 32.3 |
| 2.9 | 7.27 | 7.99 | 5.75 | 0.06 | 2.92 | 6.56 | 12.11 | -0.10 | 2.919 | 1.232 | 36.22 | 31.2 |
| 3.0 | 6.84 | 7.20 | 4.19 | -0.25 | 2.12 | 5.99 | 8.27 | -0.13 | 2.669 | 1.023 | 31.10 | 27.6 |
| 3.1 | 7.61 | 7.60 | 5.16 | -0.26 | 1.49 | 5.56 | 6.54 | -0.34 | 2.734 | 0.828 | 26.03 | 26.4 |
| 3.2 | 8.20 | 7.24 | 5.72 | -0.16 | 1.89 | 6.18 | 6.08 | -0.43 | 2.788 | 0.846 | 27.44 | 26.9 |
| 3.3 | 8.24 | 6.55 | 6.33 | -0.11 | 2.24 | 5.70 | 6.04 | -0.47 | 2.783 | 0.838 | 28.02 | 26.6 |
| 3.4 | 8.22 | 6.73 | 6.27 | -0.04 | 2.32 | 5.13 | 6.15 | -0.48 | 2.781 | 0.815 | 28.09 | 26.3 |
| 3.5 | 8.35 | 7.41 | 6.81 | -0.07 | 2.43 | 5.09 | 6.18 | -0.59 | 2.857 | 0.800 | 28.36 | 26.9 |
| 3.6 | 8.40 | 7.66 | 6.90 | 0.16 | 2.51 | 5.92 | 7.05 | -0.68 | 2.906 | 0.887 | 32.38 | 28.2 |
| 3.7 | 8.65 | 7.32 | 6.31 | 0.28 | 2.58 | 6.28 | 7.93 | -0.56 | 2.892 | 0.967 | 36.28 | 29.0 |
| 3.8 | 8.89 | 7.38 | 5.01 | 0.28 | 2.99 | 6.93 | 7.88 | -0.51 | 2.858 | 1.038 | 39.98 | 29.6 |
| 3.9 | 8.62 | 6.48 | 4.92 | 0.29 | 3.46 | 7.56 | 7.42 | -0.59 | 2.806 | 1.096 | 43.31 | 29.5 |
| 4.0 | 8.26 | 5.84 | 4.17 | 0.56 | 3.18 | 7.63 | 7.81 | -0.65 | 2.719 | 1.141 | 46.26 | 29.6 |
| 4.1 | 8.61 | 5.05 | 3.44 | 0.73 | 2.83 | 7.76 | 6.91 | -0.40 | 2.632 | 1.108 | 46.03 | 29.1 |
| 4.2 | 9.23 | 3.98 | 3.48 | 0.74 | 2.90 | 7.11 | 6.36 | -0.18 | 2.584 | 1.055 | 44.93 | 28.4 |
| 4.3 | 9.70 | 4.47 | 3.61 | 0.55 | 3.28 | 6.03 | 5.81 | -0.03 | 2.618 | 0.963 | 41.97 | 27.1 |
| 4.4 | 10.19 | 4.98 | 4.08 | 0.56 | 3.80 | 6.68 | 5.68 | -0.17 | 2.720 | 0.990 | 44.17 | 28.0 |
| 4.5 | 10.38 | 4.22 | 4.33 | 0.68 | 4.64 | 7.04 | 5.84 | 0.04 | 2.730 | 1.069 | 48.78 | 28.9 |
| 4.6 | 10.28 | 3.65 | 4.44 | 0.45 | 5.19 | 6.76 | 6.26 | 0.17 | 2.715 | 1.118 | 52.11 | 29.2 |
| 4.7 | 10.42 | 3.39 | 3.96 | 0.36 | 5.90 | 6.04 | 6.59 | 0.08 | 2.691 | 1.147 | 54.66 | 29.2 |
| 4.8 | 9.95 | 3.86 | 3.57 | 0.36 | 6.55 | 5.69 | 6.19 | 0.01 | 2.668 | 1.151 | 56.00 | 28.6 |
| 4.9 | 10.04 | 4.28 | 4.00 | 0.37 | 6.78 | 5.90 | 5.87 | 0.03 | 2.720 | 1.137 | 56.45 | 28.6 |
| 5.0 | 9.98 | 4.05 | 4.51 | 0.37 | 7.80 | 6.48 | 6.31 | -0.01 | 2.777 | 1.236 | 62.63 | 30.0 |
| 5.1 | 9.30 | 3.75 | 4.50 | 0.37 | 8.45 | 6.19 | 7.42 | 0.02 | 2.761 | 1.332 | 68.85 | 30.9 |
| 5.2 | 8.79 | 4.12 | 3.22 | 0.35 | 8.80 | 6.41 | 8.09 | -0.14 | 2.723 | 1.427 | 75.20 | 31.9 |
| 5.3 | 8.46 | 3.73 | 2.43 | 0.66 | 9.06 | 6.99 | 7.32 | -0.13 | 2.652 | 1.469 | 78.90 | 32.2 |
| 5.4 | 8.26 | 3.57 | 2.70 | 0.70 | 9.70 | 7.05 | 7.33 | 0.17 | 2.667 | 1.505 | 82.36 | 32.5 |
| 5.5 | 7.53 | 2.99 | 2.17 | 0.58 | 10.33 | 7.90 | 7.87 | 0.25 | 2.637 | 1.650 | 91.97 | 34.4 |
| 5.6 | 6.82 | 1.57 | 0.99 | 0.58 | 10.84 | 7.73 | 7.89 | 0.29 | 2.498 | 1.765 | 100.18 | 35.9 |
| 5.7 | 5.63 | 0.87 | 0.27 | 0.59 | 10.95 | 6.58 | 6.81 | 0.35 | 2.311 | 1.756 | 101.43 | 35.2 |
| 5.8 | 5.27 | 1.37 | 0.47 | 0.56 | 10.55 | 5.75 | 6.30 | 0.55 | 2.266 | 1.663 | 97.73 | 33.1 |
| 5.9 | 4.99 | 1.68 | 0.29 | 0.32 | 11.27 | 6.03 | 5.98 | 0.65 | 2.283 | 1.700 | 101.64 | 33.5 |
| 6.0 | 3.36 | 1.22 | 0.27 | 0.11 | 11.48 | 6.05 | 5.67 | 0.56 | 2.181 | 1.772 | 107.78 | 34.0 |
| 6.1 | 2.60 | 1.09 | 0.27 | 0.12 | 10.49 | 5.57 | 5.24 | 0.35 | 2.067 | 1.718 | 106.22 | 32.9 |
| 6.2 | 2.50 | 1.36 | 0.56 | 0.25 | 10.30 | 5.46 | 5.27 | 0.43 | 2.079 | 1.687 | 106.00 | 32.1 |
| 6.3 | 1.70 | 1.22 | 0.17 | 0.11 | 10.20 | 5.75 | 5.39 | 0.48 | 2.027 | 1.754 | 112.02 | 33.4 |
| 6.4 | 1.25 | 0.81 | -0.25 | 0.11 | 9.52 | 5.62 | 4.96 | 0.43 | 1.915 | 1.750 | 113.50 | 33.6 |
| 6.5 | 0.96 | 0.60 | -0.18 | 0.02 | 9.08 | 5.45 | 4.31 | 0.46 | 1.838 | 1.709 | 112.56 | 32.8 |
| 6.6 | 1.00 | 0.33 | 0.15 | 0.01 | 8.45 | 5.22 | 4.12 | 0.35 | 1.795 | 1.652 | 110.52 | 31.6 |
| 6.7 | 1.18 | -0.05 | 0.15 | 0.05 | 8.41 | 4.83 | 4.08 | 0.39 | 1.763 | 1.638 | 111.23 | 31.5 |
| 6.8 | 1.19 | 0.08 | 0.16 | -0.03 | 8.50 | 3.97 | 3.82 | 0.40 | 1.721 | 1.577 | 108.71 | 30.0 |
| 6.9 | 0.77 | 0.76 | 0.31 | -0.08 | 8.91 | 3.82 | 3.62 | 0.35 | 1.746 | 1.561 | 109.17 | 28.8 |
| 7.0 | -0.12 | 0.88 | 0.44 | -0.08 | 8.64 | 4.13 | 3.47 | 0.23 | 1.707 | 1.586 | 112.53 | 29.1 |
| 7.1 | -0.51 | 0.72 | 0.72 | 0.06 | 8.01 | 4.06 | 3.35 | 0.26 | 1.653 | 1.555 | 111.93 | 28.5 |
| 7.2 | -0.58 | 0.81 | 0.96 | 0.01 | 7.36 | 3.96 | 3.59 | 0.35 | 1.641 | 1.515 | 110.54 | 27.9 |
| 7.3 | -0.29 | 0.81 | 0.80 | -0.04 | 7.13 | 3.90 | 3.78 | 0.38 | 1.642 | 1.502 | 111.16 | 27.9 |
| 7.4 | -0.42 | 0.97 | 0.69 | -0.15 | 7.24 | 3.86 | 3.73 | 0.35 | 1.639 | 1.508 | 113.11 | 27.9 |
| 7.5 | -0.78 | 1.02 | 0.59 | -0.15 | 7.03 | 4.06 | 3.72 | 0.25 | 1.616 | 1.528 | 116.13 | 28.6 |
| 7.6 | -0.92 | 0.73 | 0.54 | -0.13 | 6.66 | 4.17 | 3.54 | 0.22 | 1.567 | 1.529 | 117.76 | 28.8 |
| 7.7 | -0.93 | 0.59 | 0.72 | -0.10 | 6.44 | 3.93 | 3.61 | 0.20 | 1.547 | 1.506 | 117.56 | 28.4 |
| 7.8 | -1.05 | 0.64 | 0.41 | -0.08 | 6.27 | 3.88 | 3.88 | 0.21 | 1.529 | 1.529 | 120.87 | 29.2 |
| 7.9 | -1.11 | 0.55 | -0.01 | -0.08 | 6.08 | 3.87 | 3.54 | 0.22 | 1.468 | 1.531 | 122.61 | 29.7 |
| 8.0 | -1.29 | 0.43 | 0.02 | -0.09 | 5.97 | 3.84 | 3.18 | 0.23 | 1.425 | 1.520 | 123.27 | 29.5 |
| 8.1 | -1.53 | 0.25 | 0.10 | -0.09 | 5.64 | 3.71 | 2.95 | 0.24 | 1.365 | 1.502 | 123.30 | 29.4 |
| 8.2 | -1.56 | 0.14 | 0.23 | -0.13 | 5.25 | 3.46 | 2.83 | 0.25 | 1.317 | 1.461 | 121.41 | 28.7 |
| 8.3 | -1.52 | 0.19 | 0.24 | -0.15 | 4.97 | 3.16 | 2.73 | 0.22 | 1.280 | 1.415 | 119.02 | 27.8 |
| 8.4 | -1.36 | 0.38 | 0.32 | -0.17 | 4.75 | 3.03 | 2.53 | 0.21 | 1.270 | 1.354 | 115.26 | 26.2 |
| 8.5 | -1.44 | 0.45 | 0.52 | -0.16 | 4.79 | 3.00 | 2.41 | 0.17 | 1.274 | 1.334 | 114.96 | 25.5 |
| 8.6 | -1.57 | 0.54 | 0.71 | -0.15 | 4.44 | 2.91 | 2.42 | 0.19 | 1.256 | 1.298 | 113.14 | 25.0 |
| 8.7 | -1.53 | 0.71 | 0.83 | -0.21 | 4.34 | 2.91 | 2.45 | 0.21 | 1.273 | 1.271 | 112.09 | 24.4 |
| 8.8 | -1.72 | 0.75 | 0.99 | -0.27 | 4.04 | 3.06 | 2.56 | 0.13 | 1.270 | 1.267 | 112.98 | 25.0 |
| 8.9 | -1.61 | 0.65 | 0.99 | -0.22 | 3.61 | 3.09 | 2.78 | 0.07 | 1.260 | 1.255 | 113.23 | 25.5 |
| 9.0 | -1.33 | 0.67 | 0.82 | -0.19 | 3.41 | 3.04 | 2.90 | 0.05 | 1.259 | 1.238 | 112.92 | 25.0 |
| 9.1 | -1.25 | 0.62 | 0.67 | -0.17 | 3.42 | 3.18 | 2.88 | 0.05 | 1.260 | 1.255 | 115.71 | 25.3 |
| 9.2 | -1.30 | 0.39 | 0.53 | -0.16 | 3.21 | 3.09 | 2.82 | 0.03 | 1.208 | 1.259 | 117.40 | 25.9 |
| 9.3 | -1.13 | 0.45 | 0.42 | -0.13 | 2.97 | 2.94 | 2.66 | 0.05 | 1.176 | 1.214 | 114.42 | 24.9 |
| 9.4 | -0.93 | 0.40 | 0.41 | -0.15 | 2.86 | 3.01 | 2.49 | 0.06 | 1.172 | 1.189 | 113.24 | 24.1 |
| 9.5 | -0.73 | 0.25 | 0.49 | -0.17 | 2.82 | 2.89 | 2.32 | 0.04 | 1.157 | 1.157 | 111.39 | 23.1 |
| 9.6 | -0.63 | 0.26 | 0.63 | -0.14 | 2.95 | 2.75 | 2.30 | -0.01 | 1.174 | 1.137 | 110.63 | 22.2 |
| 9.7 | -0.74 | 0.23 | 0.62 | -0.10 | 2.93 | 2.69 | 2.34 | 0.01 | 1.159 | 1.144 | 112.43 | 22.6 |
| 9.8 | -0.74 | 0.18 | 0.59 | -0.12 | 2.81 | 2.56 | 2.25 | 0.02 | 1.129 | 1.126 | 111.80 | 22.4 |
| 9.9 | -0.70 | 0.23 | 0.63 | -0.10 | 2.70 | 2.38 | 2.11 | 0.01 | 1.107 | 1.082 | 108.62 | 21.4 |
| 10.0 | -0.64 | 0.34 | 0.79 | -0.10 | 2.62 | 2.32 | 2.02 | 0.02 | 1.116 | 1.040 | 105.40 | 20.2 |
| 10.1 | -0.58 | 0.38 | 0.98 | -0.10 | 2.52 | 2.28 | 2.04 | 0.02 | 1.131 | 1.009 | 103.30 | 19.4 |
| 10.2 | -0.49 | 0.44 | 1.16 | -0.09 | 2.49 | 2.26 | 2.20 | 0.03 | 1.166 | 0.994 | 102.78 | 19.0 |
| 10.3 | -0.46 | 0.42 | 1.14 | -0.13 | 2.46 | 2.26 | 2.53 | 0.03 | 1.185 | 1.019 | 106.33 | 19.6 |
| 10.4 | -0.45 | 0.41 | 0.84 | -0.12 | 2.42 | 2.16 | 2.64 | -0.01 | 1.159 | 1.039 | 109.49 | 20.1 |
| 10.5 | -0.45 | 0.48 | 0.67 | -0.10 | 2.29 | 2.07 | 2.54 | -0.02 | 1.128 | 1.019 | 108.45 | 19.7 |
| 10.6 | -0.31 | 0.56 | 0.52 | -0.07 | 2.18 | 2.04 | 2.44 | -0.02 | 1.116 | 0.995 | 106.91 | 18.9 |
| 10.7 | -0.17 | 0.61 | 0.48 | -0.07 | 2.19 | 2.04 | 2.22 | -0.01 | 1.113 | 0.966 | 104.73 | 17.9 |
| 10.8 | -0.14 | 0.63 | 0.57 | -0.06 | 2.26 | 2.00 | 2.12 | 0.00 | 1.120 | 0.950 | 103.95 | 17.3 |
| 10.9 | -0.14 | 0.66 | 0.58 | -0.06 | 2.22 | 1.98 | 2.07 | -0.01 | 1.116 | 0.937 | 103.56 | 17.0 |
| 11.0 | -0.12 | 0.73 | 0.62 | -0.04 | 2.16 | 1.91 | 1.97 | 0.01 | 1.110 | 0.907 | 101.17 | 16.2 |
| 11.1 | 0.00 | 0.79 | 0.69 | -0.04 | 2.13 | 1.93 | 1.91 | 0.02 | 1.129 | 0.882 | 99.27 | 15.4 |
| 11.2 | -0.01 | 0.86 | 0.79 | -0.06 | 2.23 | 1.86 | 1.85 | 0.05 | 1.141 | 0.868 | 98.57 | 14.9 |
| 11.3 | -0.05 | 1.02 | 0.91 | -0.11 | 2.13 | 1.87 | 1.87 | 0.04 | 1.158 | 0.844 | 96.70 | 14.5 |
| 11.4 | 0.04 | 1.22 | 0.99 | -0.11 | 2.08 | 1.98 | 1.94 | -0.02 | 1.201 | 0.832 | 96.10 | 14.2 |
| 11.5 | 0.13 | 1.29 | 1.02 | -0.06 | 2.06 | 2.33 | 2.01 | -0.05 | 1.244 | 0.858 | 99.97 | 14.7 |
| 11.6 | 0.21 | 1.04 | 1.02 | -0.01 | 2.13 | 2.62 | 2.09 | 0.00 | 1.256 | 0.906 | 106.56 | 15.5 |
| 12.0 | 0.29 | 0.76 | 0.99 | 0.01 | 2.24 | 2.02 | 2.02 | 0.02 | 1.200 | 0.872 | 106.01 | 14.5 |
| 12.5 | -0.01 | 0.51 | 0.62 | -0.04 | 2.22 | 2.10 | 2.17 | 0.00 | 1.132 | 0.955 | 120.99 | 17.3 |
| 13.0 | -0.11 | 0.44 | 0.59 | -0.04 | 1.84 | 1.90 | 2.22 | 0.00 | 1.077 | 0.923 | 121.56 | 17.1 |
| 13.5 | -0.14 | 0.90 | 0.72 | -0.10 | 1.85 | 1.83 | 1.66 | 0.02 | 1.082 | 0.822 | 112.53 | 14.5 |
| 14.0 | 0.13 | 0.90 | 0.83 | -0.09 | 1.67 | 1.80 | 1.67 | -0.01 | 1.105 | 0.777 | 110.21 | 12.9 |
| 14.5 | 0.04 | 0.82 | 0.80 | -0.05 | 1.49 | 2.15 | 1.79 | -0.04 | 1.106 | 0.820 | 120.45 | 14.3 |
| 15.0 | 0.28 | 0.48 | 0.75 | -0.02 | 1.39 | 1.66 | 1.80 | -0.02 | 1.048 | 0.771 | 117.22 | 12.8 |
| 15.5 | 0.44 | 0.57 | 0.65 | -0.05 | 1.54 | 1.97 | 1.90 | -0.04 | 1.105 | 0.817 | 128.39 | 13.4 |
| 16.0 | 0.32 | 0.33 | 0.28 | 0.06 | 1.55 | 1.69 | 1.84 | -0.01 | 1.007 | 0.840 | 136.16 | 14.9 |
| 16.5 | 0.40 | 0.62 | 0.38 | -0.01 | 1.37 | 1.62 | 1.36 | 0.00 | 0.997 | 0.726 | 121.41 | 11.8 |
| 17.0 | 0.31 | 0.22 | 0.63 | -0.05 | 1.45 | 1.55 | 1.41 | 0.01 | 0.976 | 0.753 | 129.68 | 12.9 |
| 17.5 | 0.28 | 0.49 | 0.61 | -0.04 | 1.30 | 1.34 | 1.33 | 0.01 | 0.965 | 0.686 | 121.70 | 11.1 |
| 18.0 | 0.28 | 0.55 | 0.81 | -0.05 | 1.34 | 1.41 | 1.33 | 0.01 | 1.002 | 0.677 | 123.55 | 10.6 |
| 18.5 | 0.35 | 0.63 | 0.82 | -0.03 | 1.27 | 1.49 | 1.67 | -0.04 | 1.046 | 0.705 | 132.19 | 11.0 |
| 19.0 | 0.30 | 0.57 | 0.60 | -0.03 | 1.26 | 1.50 | 1.70 | -0.04 | 1.013 | 0.734 | 141.29 | 11.9 |
| 19.5 | 0.41 | 0.43 | 0.41 | -0.02 | 1.15 | 1.62 | 1.65 | -0.04 | 0.987 | 0.746 | 147.52 | 12.4 |
| 20.0 | 0.44 | 0.24 | 0.40 | 0.02 | 1.21 | 1.51 | 1.57 | -0.03 | 0.957 | 0.747 | 151.41 | 12.7 |
| 20.5 | 0.45 | 0.34 | 0.61 | 0.00 | 1.32 | 1.39 | 1.64 | -0.01 | 0.998 | 0.726 | 150.75 | 11.8 |
| 21.0 | 0.26 | 0.47 | 0.10 | 0.01 | 1.39 | 1.44 | 1.31 | 0.01 | 0.918 | 0.752 | 160.04 | 13.7 |
| 21.5 | 0.16 | 0.06 | 0.20 | 0.03 | 1.36 | 1.31 | 1.34 | -0.03 | 0.863 | 0.776 | 169.01 | 15.3 |
| 22.0 | 0.02 | 0.04 | 0.01 | -0.02 | 1.36 | 1.26 | 1.30 | -0.01 | 0.815 | 0.801 | 178.71 | 17.2 |
| 22.5 | 0.00 | 0.01 | 0.04 | -0.01 | 1.24 | 1.14 | 1.20 | -0.02 | 0.777 | 0.766 | 174.78 | 17.0 |
| 23.0 | -0.06 | 0.06 | 0.07 | -0.01 | 1.10 | 0.97 | 1.12 | 0.02 | 0.737 | 0.719 | 167.71 | 16.6 |
| 23.5 | -0.03 | 0.12 | 0.07 | -0.02 | 1.03 | 0.94 | 1.05 | -0.03 | 0.727 | 0.691 | 164.68 | 16.0 |
| 24.0 | -0.09 | 0.22 | 0.10 | -0.01 | 0.86 | 0.92 | 1.06 | -0.03 | 0.715 | 0.661 | 160.84 | 15.7 |

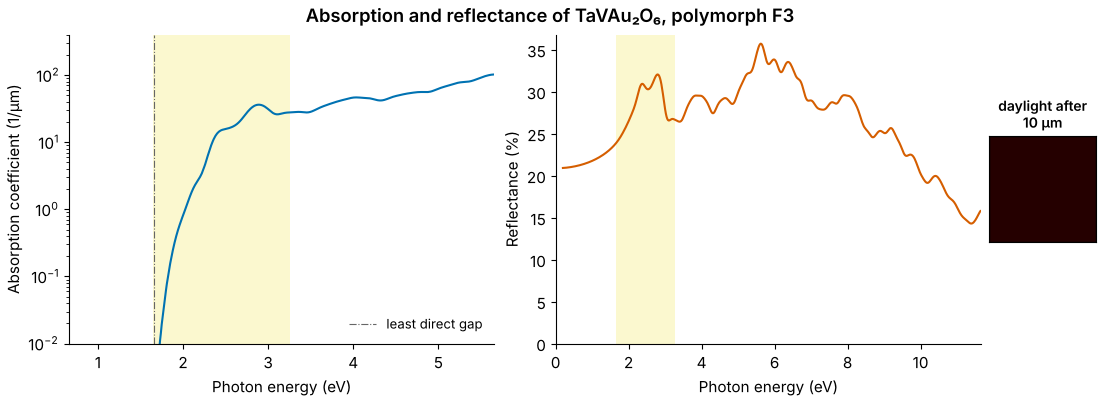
The absorption coefficient of the mean permittivity (left), and the reflectance face on as a mean over polarisations, smoothed by 0.05 eV (middle), moved up by 0.63 eV to HSE06's gap. Yellow marks the visible range. The square is the colour of daylight after 10 µm of the crystal, with no loss to reflection.

Daylight that has passed 10 µm of the crystal has the CIELAB coordinates L* 2, a* 18, b* 4, which is black. With no shift it has L* 0, a* 0, b* 0, which is black. Daylight and the eye are the CIE's standards, D65 and the observer of 1931.

These are the most prominent peaks of the mean ε₂ between bands below 12 eV, after smoothing by 0.1 eV. The shares are those of the transitions within 0.25 eV of each, by the shells on which they start and end.

| Energy (eV) | ε₂ | Largest shares |
| --- | --- | --- |
| 2.84 | 6.77 | Au d → V d 40%, Au d → O p 12% and O p → V d 10% |
| 3.94 | 6.08 | Au d → V d 29%, O p → V d 13% and Au d → O p 12% |
| 5.56 | 8.54 | O p → V d 19%, Au d → V d 19% and Au d → Ta d 10% |

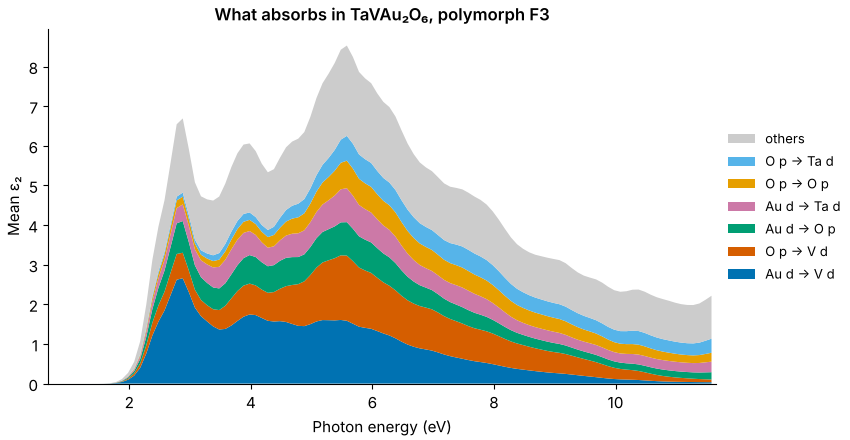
The mean ε₂, moved up by 0.63 eV to HSE06's gap, smoothed by 0.1 eV and split by the shells on which its transitions start and end. The shares are those at the coarser mesh's points, by the states' weights in the atoms' spheres.

#### Energy loss and films

A fast electron loses energy in proportion to −Im(1/ε), which peaks at a plasmon, where ε₁ passes through zero. A peak at which ε₁ stays far from zero comes from transitions between bands, and the main plasmon can lie above the range shown. Local fields, which are left out, move such peaks, and transitions above 30 eV count here only by their static part. The curve is highest near the end of its range, and isn't reliable there, since local fields can damp such a rise strongly and the calculated bands are running out.

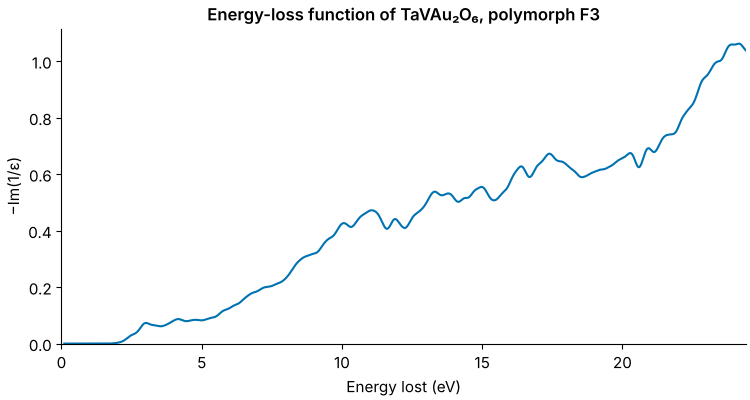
The loss function of the mean permittivity, as fast electrons would see it at small angles, moved up by 0.63 eV to HSE06's gap, smoothed by 0.1 eV.

A free-standing film of thickness d passes the share |(1 − r²) e^(iδ) / (1 − r² e^(2iδ))|² of the light, with r = (√ε − 1)/(√ε + 1) and δ = 2π √ε d/λ. The table gives it in %, for the mean permittivity.

| Wavelength (nm) | 50 nm | 200 nm | 1000 nm |
| --- | --- | --- | --- |
| 193 | 0.3 | 0.0 | 0.0 |
| 248 | 2.6 | 0.0 | 0.0 |
| 355 | 15.6 | 0.2 | 0.0 |
| 405 | 15.9 | 0.3 | 0.0 |
| 486 | 20.8 | 1.9 | 0.0 |
| 589 | 31.0 | 40.3 | 8.8 |
| 656 | 35.2 | 69.1 | 37.9 |
| 1064 | 56.2 | 97.3 | 62.8 |
| 1550 | 72.3 | 52.7 | 41.9 |
| 2500 | 87.0 | 43.6 | 76.3 |

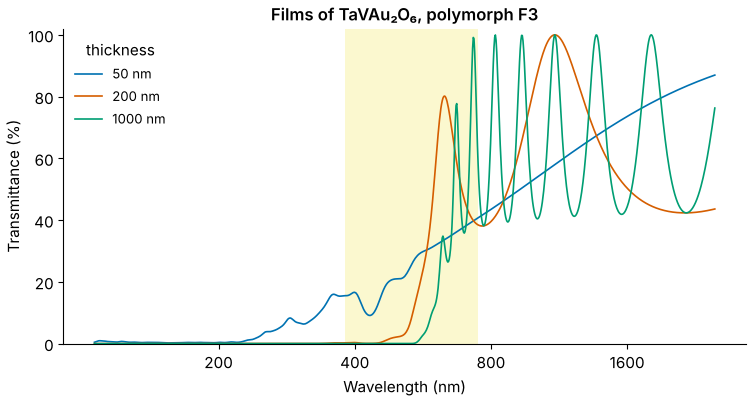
The transmittance of free-standing films of fine grains, with their interference fringes, moved up by 0.63 eV to HSE06's gap. Yellow marks the visible range.

#### Refractive index

Under the gap the principal indices are the roots of the tensor's eigenvalues, and the birefringence is the greatest less the least. The lattice's part, which lowers the index in the infrared, is left out.

| Wavelength (nm) | Least | Middle | Greatest | Mean | Birefringence |
| --- | --- | --- | --- | --- | --- |
| 1064 | 2.691 | 2.780 | 2.857 | 2.776 | 0.166 |
| 1550 | 2.653 | 2.725 | 2.794 | 2.724 | 0.141 |
| 2500 | 2.634 | 2.697 | 2.763 | 2.698 | 0.129 |
| 5000 | 2.626 | 2.685 | 2.749 | 2.687 | 0.123 |

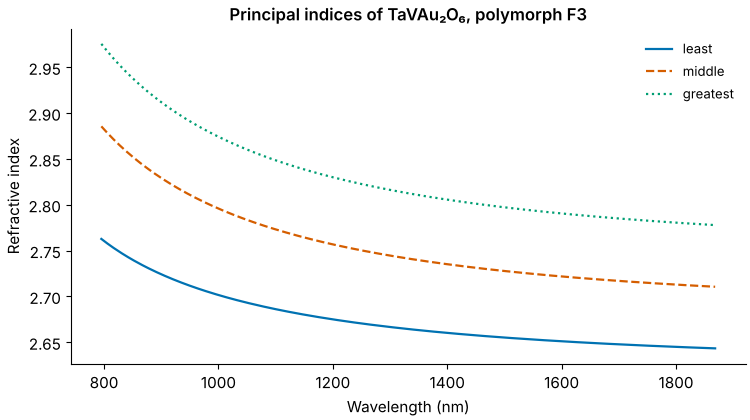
The three principal refractive indices where the crystal doesn't absorb by direct transitions, moved up by 0.63 eV to HSE06's gap. The lattice's part is left out.

Up to 1.24 eV the mean permittivity fits Sellmeier's form n² = 4.1977 + 3.0043 λ²/(λ² − 0.16415), with λ in µm, and misses by 1.3e-04 as a root mean square. From it come the group index, n − λ dn/dλ, and the dispersion of the group velocity, λ³/(2πc²) d²n/dλ². The lattice's part, which turns the dispersion negative in the infrared, is left out.

| Wavelength (nm) | Index | Group index | Dispersion (fs²/mm) |
| --- | --- | --- | --- |
| 1064 | 2.777 | 2.992 | 1456 |
| 1550 | 2.724 | 2.811 | 777 |
| 2500 | 2.699 | 2.730 | 423 |

#### Excitons

The gap is indirect, so this is the exciton between the two band edges, and not the one that light makes directly. The band structure's run gave the edges' curvatures along x, y and z, as inverse masses in units of the free electron's: 0.079, 0.430, 3.276 for holes and 0.672, 0.289, 0.735 for electrons. Their means are 1.262 and 0.565, so the reduced mass is μ = 1/(1.262 + 0.565) = 0.547. With the electronic permittivity ε = 7.20, the hydrogen model binds an exciton by 13.606 eV × μ/ε² = 144 meV, at a radius of 0.529 Å × ε/μ = 7.0 Å. That radius is under 8 Å, the least at which the model is trusted here, so the number only says that the exciton is tightly bound.

#### As a solar absorber

A film of thickness d with a mirror behind it absorbs the share 1 − exp(−2αd) of each energy in the standard spectrum AM1.5G (ASTM G173, 1000 W/m²), which gives its short-circuit current J. Its dark current is taken as the emission of a perfect absorber with its gap of 1.6587 eV, without spin–orbit coupling, at 300 K: J₀ = 2πq (kT)³ (x² + 2x + 2) exp(−x)/(h³c²) = 1.59e-22 mA/cm², with q the electron's charge and x the gap over kT. So a weak edge lowers the current, and isn't allowed to raise the open-circuit voltage, V = kT ln(J/J₀ + 1)/q. The efficiency is the greatest power on the diode's curve, J × V × the fill factor, over the sunlight's. All the sunlight above the gap would give 23.8 mA/cm² and 29.8%, which is Shockley and Queisser's limit. Defects, reflection and transport are left out.

| Thickness (nm) | J (mA/cm²) | Share of the light above the gap (%) | V (V) | Fill factor | Efficiency (%) |
| --- | --- | --- | --- | --- | --- |
| 50 | 8.97 | 38 | 1.354 | 0.907 | 11.0 |
| 100 | 11.09 | 47 | 1.360 | 0.907 | 13.7 |
| 200 | 12.90 | 54 | 1.364 | 0.907 | 16.0 |
| 500 | 15.20 | 64 | 1.368 | 0.908 | 18.9 |
| 1000 | 16.78 | 71 | 1.371 | 0.908 | 20.9 |
| 2000 | 18.14 | 76 | 1.373 | 0.908 | 22.6 |
| 5000 | 19.59 | 82 | 1.375 | 0.908 | 24.4 |

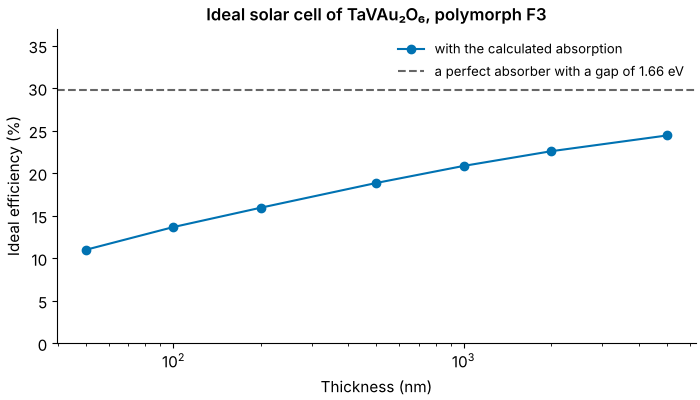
An ideal solar cell's efficiency against the film's thickness, with two passes of the light and a perfect absorber's dark current.

#### Error bars

Each value was found again from the coarser mesh's spectrum, and with the gap raised by its own error bar. Its error bar is the root of the sum of the two changes' squares. That covers the sampling of the Brillouin zone alone. The last column has each value with r²SCAN+rVV10's own gap, and so shows how much it hangs on the functional. Neither covers excitons, local fields or the lattice's motion.

|  | Finer mesh | Coarser mesh | Gap raised by its error bar | ± | With no shift |
| --- | --- | --- | --- | --- | --- |
| Mean electronic permittivity after the shift | 7.202 | 7.088 | 7.161 | 0.121 | 8.148 |
| Least principal permittivity | 6.881 | 6.856 | 6.847 | 0.042 | 7.644 |
| Greatest principal permittivity | 7.535 | 7.242 | 7.488 | 0.296 | 8.630 |
| Mean index at 1064 nm | 2.7761 | 2.7495 | 2.7657 | 0.0286 | – |
| Birefringence at 1064 nm without local fields | 0.1657 | 0.1073 | 0.1621 | 0.0585 | – |
| Energy at which absorption first reaches 1 per µm (eV) | 2.026 | 2.048 | 2.057 | 0.038 | 1.444 |
| Absorption 0.5 eV above the least direct gap (1/µm) | 2.52 | 3.14 | 2.56 | 0.63 | 1.75 |
| Absorption 1 eV above the least direct gap (1/µm) | 19.96 | 17.82 | 20.23 | 2.16 | 15.01 |
| Ideal solar efficiency of a 500 nm film (%) | 18.86 | 17.59 | 18.42 | 1.35 | 22.00 |
| Ideal solar efficiency of a 2 µm film (%) | 22.59 | 19.95 | 22.08 | 2.69 | 25.42 |
| Solar limit of a perfect absorber with the same gap (%) | 29.76 | 29.76 | 29.13 | 0.63 | 31.73 |
| Reflectance at 589 nm (%) | 27.55 | 27.03 | 27.18 | 0.63 | 32.31 |

The error bar of HSE06's gaps is the 0.0329 eV between its two meshes, and covers the mesh alone.

#### Limits

The shift rests on HSE06. Another hybrid can give another gap, which the error bars don't cover.

The exciton's radius is too small for the hydrogen model, so its binding is only a rough size.

Local fields differ between the axes, so they can change the birefringence by far more than its error bar here. A self-consistent response to a field includes them, and this spectrum doesn't.

Gaussians at a few k-points give the absorption just above the edge as separate bumps, and what they spill under the least direct gap is cut from ε₂ but kept in ε₁. So the onset and any thin film's efficiency are rough.





Further known sources of error: the mesh of k-points or wave vectors; the limited number of empty bands.

## Carrier masses of TaVAu2O6 (F3)

The bands are VASP's, in r²SCAN, with a Hubbard U where the polymorph has one.

The values are those of state F3-1, which stands for the polymorph.

### The bands

The cell, in Å, is the one relaxed in r²SCAN+rVV10, with 40 atoms. Tensors below are in its Cartesian frame, directions in square brackets are the nearest short multiples of its vectors, within 8°, and k-points are fractions of its reciprocal vectors.

```
    0.0000     5.3020     0.0000
   -0.4911     0.0000     5.7857
   17.4434    -2.6510    -0.0010
```

The density was found in r²SCAN without spin–orbit coupling, in VASP, with plane waves to 500 eV on a 5×5×5 mesh. rVV10, which serves the forces, is left out.

VASP printed these iterations, with the energy, its change and the residuals:

```
       N       E                     dE             d eps       ncg     rms          rms(c)
DAV:   1    -0.893266901186E+03   -0.89327E+03   -0.18200E+01 33800   0.351E+01    0.821E+01
DAV:   2    -0.892582071173E+03    0.68483E+00   -0.12578E+01 34352   0.507E+01    0.459E+01
DAV:   3    -0.906459847048E+03   -0.13878E+02   -0.37377E+01 33656   0.128E+02    0.300E+01
DAV:   4    -0.890890829301E+03    0.15569E+02   -0.12052E+01 33624   0.431E+01    0.109E+01
DAV:   5    -0.889936234815E+03    0.95459E+00   -0.43295E+00 34008   0.203E+01    0.481E+00
DAV:   6    -0.889943236228E+03   -0.70014E-02   -0.78084E-01 34512   0.858E+00    0.259E+00
DAV:   7    -0.889921092758E+03    0.22143E-01   -0.11917E-01 34240   0.434E+00    0.148E+00
DAV:   8    -0.889922894557E+03   -0.18018E-02   -0.23608E-02 33760   0.116E+00    0.126E+00
DAV:   9    -0.889922465025E+03    0.42953E-03   -0.10489E-02 32968   0.955E-01    0.342E-01
DAV:  10    -0.889923010407E+03   -0.54538E-03   -0.35209E-03 30960   0.531E-01    0.202E-01
DAV:  11    -0.889922614111E+03    0.39630E-03   -0.14258E-03 27184   0.513E-01    0.114E-01
DAV:  12    -0.889922629175E+03   -0.15063E-04   -0.19292E-04 15032   0.237E-01    0.701E-02
DAV:  13    -0.889922653065E+03   -0.23891E-04   -0.15893E-04 14120   0.105E-01    0.565E-02
DAV:  14    -0.889922650002E+03    0.30637E-05   -0.72900E-05 13624   0.115E-01
   1 F= -.88992265E+03 E0= -.88992265E+03  d E =-.190443E-29
```

Transport needs the bands' slopes within a few kT of each edge, which a uniform mesh smooths over where a valley is narrow. So the levels were found on an 8×8×8 mesh. No band bends sharply enough near an edge to need a finer spacing there. The mesh has 150 distinct k-points. 6 valence and 13 conduction bands come within 1.2 eV of the edges, and BoltzTraP2 fitted each by a Fourier series that reaches 257 Å in real space. The density, the levels and the fit took 10031 s on 16 CPUs (Intel Xeon).

These are the levels in eV that VASP returned at those k-points, beginning with the nearest to either edge. V1 is the highest valence level and C1 the lowest conduction level.

| k | V3 | V2 | V1 | C1 | C2 | C3 |
| --- | --- | --- | --- | --- | --- | --- |
| (0.5, 0, 0) | 4.9817 | 5.0135 | 5.2400 | 6.2384 | 6.4478 | 6.5054 |
| (0.5, 0, 0.125) | 4.9687 | 5.0260 | 5.2390 | 6.2372 | 6.4568 | 6.4975 |
| (0.5, 0, 0.25) | 4.9597 | 5.0346 | 5.2379 | 6.2360 | 6.4773 | 6.4782 |
| (0.375, 0, 0.25) | 4.9164 | 4.9788 | 5.1537 | 6.1839 | 6.4971 | 6.5359 |
| (0.375, 0, 0.125) | 4.9287 | 4.9668 | 5.1553 | 6.1999 | 6.4771 | 6.5175 |
| (0.25, 0, 0.375) | 4.8432 | 4.8976 | 5.0288 | 6.2137 | 6.4736 | 6.5666 |
| (0.25, 0, 0.25) | 4.8483 | 4.8923 | 5.0298 | 6.2185 | 6.4566 | 6.5773 |
| (0.375, 0, 0) | 4.9277 | 4.9677 | 5.1556 | 6.2277 | 6.4387 | 6.5003 |
| (0.25, 0, 0.125) | 4.8552 | 4.8849 | 5.0312 | 6.2316 | 6.4227 | 6.5931 |
| (0.375, 0.125, 0.25) | 4.5328 | 4.8736 | 5.0031 | 6.2338 | 6.4689 | 6.5330 |
| (0.375, 0.125, 0.375) | 4.5222 | 4.8475 | 5.0277 | 6.2353 | 6.4847 | 6.5166 |
| (0.375, 0.125, 0.125) | 4.5407 | 4.9087 | 4.9690 | 6.2473 | 6.4474 | 6.5275 |
| (0.25, 0, 0) | 4.8490 | 4.8907 | 5.0311 | 6.2483 | 6.3908 | 6.6011 |
| (0.375, 0.125, 0.5) | 4.5154 | 4.8352 | 5.0388 | 6.2513 | 6.4760 | 6.4995 |
| (0.375, 0, −0.25) | 4.9149 | 4.9800 | 5.1545 | 6.2546 | 6.4035 | 6.4907 |
| (0.25, 0, −0.125) | 4.8440 | 4.8956 | 5.0307 | 6.2571 | 6.3767 | 6.6027 |
| (0.375, 0.125, 0) | 4.5429 | 4.9265 | 4.9511 | 6.2729 | 6.4221 | 6.5100 |
| (0.375, 0.125, −0.375) | 4.5190 | 4.8391 | 5.0350 | 6.2776 | 6.4371 | 6.4963 |
| (0.5, 0.125, 0.25) | 4.7325 | 4.7754 | 4.9430 | 6.2776 | 6.4620 | 6.4705 |
| (0.5, 0.125, 0.125) | 4.7352 | 4.7728 | 4.9432 | 6.2787 | 6.4510 | 6.4796 |
| (0.5, 0.125, 0.375) | 4.7409 | 4.7672 | 4.9436 | 6.2795 | 6.4463 | 6.4834 |
| (0.25, 0.125, 0.375) | 4.4163 | 4.8624 | 5.0077 | 6.2798 | 6.5110 | 6.5325 |
| (0.5, 0.125, 0) | 4.7459 | 4.7623 | 4.9438 | 6.2806 | 6.4407 | 6.4870 |
| (0.25, 0.125, 0.5) | 4.4090 | 4.8449 | 5.0242 | 6.2824 | 6.5018 | 6.5436 |
| (0.25, 0.125, 0.25) | 4.4236 | 4.8895 | 4.9815 | 6.2854 | 6.4771 | 6.5434 |
| (0.25, 0.125, −0.375) | 4.4075 | 4.8407 | 5.0279 | 6.2924 | 6.4657 | 6.5626 |
| (0.25, 0.125, 0.125) | 4.4274 | 4.9161 | 4.9552 | 6.2979 | 6.4439 | 6.5443 |
| (0.375, 0.125, −0.125) | 4.5386 | 4.8897 | 4.9870 | 6.3006 | 6.3982 | 6.4968 |
| (0.375, 0.125, −0.25) | 4.5293 | 4.8584 | 5.0169 | 6.3030 | 6.4020 | 6.4933 |
| (0.25, 0.125, −0.25) | 4.4133 | 4.8507 | 5.0183 | 6.3070 | 6.4317 | 6.5676 |
| (0.25, 0.125, 0) | 4.4265 | 4.9023 | 4.9685 | 6.3124 | 6.4179 | 6.5482 |
| (0.25, 0.125, −0.125) | 4.4212 | 4.8730 | 4.9970 | 6.3175 | 6.4116 | 6.5590 |
| (0.375, 0.375, 0) | 3.8158 | 4.2991 | 4.3392 | 6.3241 | 6.4038 | 6.4986 |
| (0.375, 0.25, 0.125) | 3.7797 | 4.5985 | 4.6572 | 6.3248 | 6.4013 | 6.5149 |
| (0.375, 0.25, 0.25) | 3.7745 | 4.5779 | 4.6761 | 6.3259 | 6.4237 | 6.5241 |
| (0.25, 0.375, 0) | 4.3396 | 4.5813 | 4.6551 | 6.3267 | 6.4202 | 6.6370 |
| (0.375, 0.375, −0.125) | 3.8108 | 4.2961 | 4.3417 | 6.3276 | 6.3813 | 6.5144 |
| (0.375, 0.25, 0) | 3.7829 | 4.6133 | 4.6427 | 6.3318 | 6.3879 | 6.5033 |
| (0.375, 0.25, 0.375) | 3.7690 | 4.5631 | 4.6889 | 6.3337 | 6.4515 | 6.5130 |
| (0.125, 0.375, 0.125) | 4.6470 | 4.6603 | 4.7796 | 6.3350 | 6.4558 | 6.7096 |
| (0.25, 0.375, 0.125) | 4.3478 | 4.5787 | 4.6577 | 6.3351 | 6.4643 | 6.6150 |
| (0, 0.375, 0.125) | 4.6873 | 4.7027 | 4.8404 | 6.3371 | 6.4332 | 6.7423 |
| (0.375, 0.5, −0.25) | 4.0320 | 4.0570 | 4.0955 | 6.3378 | 6.3574 | 6.5198 |
| (0.375, 0.375, 0.125) | 3.8191 | 4.2906 | 4.3468 | 6.3383 | 6.4308 | 6.4912 |
| (0.5, 0.25, 0.125) | 4.2124 | 4.2238 | 4.3275 | 6.3397 | 6.4369 | 6.4519 |
| (0.375, 0.5, 0) | 4.0320 | 4.0608 | 4.0982 | 6.3398 | 6.3914 | 6.5052 |
| (0.5, 0.25, 0.25) | 4.2126 | 4.2236 | 4.3275 | 6.3400 | 6.4293 | 6.4609 |
| (0.5, 0.5, 0) | 3.5306 | 3.5941 | 3.6003 | 6.3406 | 6.4008 | 6.4357 |
| (0, 0.5, 0.125) | 4.6596 | 4.6892 | 4.8208 | 6.3407 | 6.4041 | 6.7027 |
| (0.25, 0.375, −0.125) | 4.3307 | 4.5725 | 4.6630 | 6.3407 | 6.3963 | 6.6454 |
| (0.125, 0.375, 0) | 4.6434 | 4.6531 | 4.7809 | 6.3410 | 6.4122 | 6.7408 |
| (0.25, 0.5, 0) | 4.4453 | 4.4774 | 4.5471 | 6.3417 | 6.3899 | 6.6495 |
| (0.5, 0.5, 0.125) | 3.5286 | 3.5936 | 3.6009 | 6.3426 | 6.3947 | 6.4382 |
| (0, 0.375, 0.25) | 4.6828 | 4.7097 | 4.8415 | 6.3428 | 6.4896 | 6.6810 |
| (0.125, 0.5, 0) | 4.6202 | 4.6519 | 4.7652 | 6.3428 | 6.3809 | 6.7238 |
| (0.5, 0.25, 0) | 4.2153 | 4.2210 | 4.3275 | 6.3429 | 6.4295 | 6.4532 |
| (0.5, 0.25, 0.375) | 4.2156 | 4.2207 | 4.3275 | 6.3432 | 6.4236 | 6.4601 |
| (0, 0.5, 0) | 4.6578 | 4.6847 | 4.8200 | 6.3443 | 6.3741 | 6.7406 |
| (0.5, 0.5, 0.25) | 3.5260 | 3.5932 | 3.6016 | 6.3451 | 6.3886 | 6.4408 |
| (0.25, 0.5, −0.125) | 4.4398 | 4.4744 | 4.5452 | 6.3454 | 6.3620 | 6.6692 |
| (0.375, 0.25, 0.5) | 3.7685 | 4.5576 | 4.6932 | 6.3455 | 6.4518 | 6.5093 |
| (0.375, 0.375, −0.25) | 3.8069 | 4.2854 | 4.3508 | 6.3455 | 6.3764 | 6.5283 |
| (0.125, 0.5, 0.125) | 4.6210 | 4.6596 | 4.7674 | 6.3461 | 6.4290 | 6.6621 |
| (0.375, 0.25, −0.125) | 3.7832 | 4.5983 | 4.6567 | 6.3475 | 6.3800 | 6.5044 |
| (0.5, 0.375, 0.125) | 3.7785 | 3.7803 | 3.8209 | 6.3481 | 6.4142 | 6.4371 |
| (0.5, 0.375, 0) | 3.7777 | 3.7817 | 3.8205 | 6.3493 | 6.4110 | 6.4387 |
| (0.5, 0.375, 0.25) | 3.7778 | 3.7812 | 3.8208 | 6.3517 | 6.4003 | 6.4479 |
| (0.5, 0.375, 0.375) | 3.7772 | 3.7822 | 3.8204 | 6.3531 | 6.3981 | 6.4480 |
| (0.125, 0.375, 0.25) | 4.6403 | 4.6701 | 4.7829 | 6.3544 | 6.5176 | 6.6381 |
| (0, 0.5, 0.25) | 4.6568 | 4.6982 | 4.8225 | 6.3553 | 6.4654 | 6.6261 |
| (0.375, 0.25, −0.375) | 3.7746 | 4.5628 | 4.6885 | 6.3562 | 6.4187 | 6.5149 |
| (0.25, 0.5, 0.125) | 4.4408 | 4.4864 | 4.5513 | 6.3571 | 6.4435 | 6.5955 |
| (0, 0.375, 0) | 4.6942 | 4.7014 | 4.8405 | 6.3572 | 6.3994 | 6.7345 |
| (0.125, 0, 0) | 4.8115 | 4.8418 | 4.9646 | 6.3579 | 6.4343 | 6.6540 |
| (0.25, 0.25, 0.125) | 4.1219 | 4.7422 | 4.8170 | 6.3602 | 6.4399 | 6.5683 |
| (0.375, 0.5, 0.125) | 4.0259 | 4.0669 | 4.1013 | 6.3604 | 6.4357 | 6.4792 |
| (0.25, 0.25, 0) | 4.1127 | 4.7411 | 4.8177 | 6.3610 | 6.4229 | 6.5633 |
| (0.375, 0.25, −0.25) | 3.7804 | 4.5775 | 4.6755 | 6.3611 | 6.3865 | 6.5127 |
| (0.125, 0, 0.125) | 4.8128 | 4.8403 | 4.9645 | 6.3612 | 6.4385 | 6.6504 |
| (0.375, 0.375, −0.375) | 3.8079 | 4.2754 | 4.3588 | 6.3634 | 6.4013 | 6.5248 |
| (0.125, 0, 0.25) | 4.8070 | 4.8458 | 4.9633 | 6.3652 | 6.4459 | 6.6424 |
| (0.25, 0.375, 0.25) | 4.3519 | 4.5675 | 4.6680 | 6.3657 | 6.5150 | 6.5771 |
| (0.375, 0.375, 0.25) | 3.8195 | 4.2796 | 4.3559 | 6.3659 | 6.4431 | 6.5017 |
| (0.125, 0, 0.375) | 4.8001 | 4.8528 | 4.9617 | 6.3676 | 6.4527 | 6.6342 |
| (0.25, 0.375, −0.25) | 4.3285 | 4.5603 | 4.6738 | 6.3680 | 6.4031 | 6.6255 |
| (0.125, 0.375, −0.125) | 4.6314 | 4.6534 | 4.7859 | 6.3688 | 6.3964 | 6.6982 |
| (0.25, 0.25, 0.25) | 4.1273 | 4.7265 | 4.8321 | 6.3732 | 6.4578 | 6.5873 |
| (0.125, 0.5, 0.25) | 4.6155 | 4.6695 | 4.7702 | 6.3737 | 6.4976 | 6.5815 |
| (0, 0.375, 0.375) | 4.6810 | 4.7183 | 4.8431 | 6.3743 | 6.5537 | 6.6102 |
| (0.25, 0.25, −0.125) | 4.1038 | 4.7246 | 4.8332 | 6.3745 | 6.4163 | 6.5694 |
| (0.125, 0.25, 0.125) | 4.6101 | 4.7449 | 4.8494 | 6.3803 | 6.4892 | 6.6740 |
| (0.375, 0.375, 0.5) | 3.8126 | 4.2705 | 4.3627 | 6.3808 | 6.4413 | 6.4963 |
| (0, 0.25, 0.25) | 4.7297 | 4.7521 | 4.8902 | 6.3852 | 6.5321 | 6.7176 |
| (0.25, 0.25, −0.25) | 4.1042 | 4.7078 | 4.8488 | 6.3868 | 6.4369 | 6.5731 |
| (0, 0.375, −0.125) | 4.6938 | 4.7099 | 4.8419 | 6.3870 | 6.4065 | 6.6680 |
| (0, 0.25, 0.125) | 4.7320 | 4.7474 | 4.8908 | 6.3872 | 6.4851 | 6.7410 |
| (0.375, 0.375, 0.375) | 3.8172 | 4.2721 | 4.3617 | 6.3882 | 6.4484 | 6.5014 |
| (0.125, 0.25, 0.25) | 4.6177 | 4.7412 | 4.8536 | 6.3904 | 6.5386 | 6.6434 |
| (0.25, 0.25, 0.375) | 4.1276 | 4.7093 | 4.8481 | 6.3906 | 6.4803 | 6.5803 |
| (0.125, 0.25, 0) | 4.5998 | 4.7381 | 4.8553 | 6.3911 | 6.4553 | 6.6781 |
| (0.125, 0.375, −0.25) | 4.6252 | 4.6580 | 4.7913 | 6.3918 | 6.4335 | 6.6252 |
| (0.375, 0.5, 0.25) | 4.0204 | 4.0710 | 4.1031 | 6.3943 | 6.4401 | 6.4855 |
| (0.25, 0.25, −0.375) | 4.1135 | 4.6982 | 4.8578 | 6.3946 | 6.4802 | 6.5635 |
| (0, 0.5, 0.375) | 4.6527 | 4.7058 | 4.8241 | 6.3947 | 6.5269 | 6.5582 |
| (0.25, 0.375, −0.375) | 4.3360 | 4.5519 | 4.6813 | 6.3956 | 6.4483 | 6.5708 |
| (0.25, 0.5, 0.25) | 4.4328 | 4.4951 | 4.5547 | 6.3959 | 6.5071 | 6.5270 |
| (0.125, 0.375, 0.375) | 4.6319 | 4.6746 | 4.7885 | 6.3976 | 6.5464 | 6.6028 |
| (0.25, 0.25, 0.5) | 4.1226 | 4.6988 | 4.8575 | 6.3984 | 6.5100 | 6.5455 |
| (0, 0.25, 0.375) | 4.7258 | 4.7630 | 4.8928 | 6.4053 | 6.5902 | 6.6617 |
| (0, 0.375, −0.25) | 4.6896 | 4.7190 | 4.8437 | 6.4075 | 6.4697 | 6.5862 |
| (0.125, 0.125, −0.125) | 4.5289 | 4.8323 | 4.9676 | 6.4081 | 6.4768 | 6.6096 |
| (0.125, 0.125, −0.25) | 4.5352 | 4.8199 | 4.9799 | 6.4087 | 6.4965 | 6.6054 |
| (0, 0.25, 0) | 4.7310 | 4.7564 | 4.8943 | 6.4103 | 6.4593 | 6.6983 |
| (0.25, 0.375, 0.375) | 4.3509 | 4.5563 | 4.6779 | 6.4116 | 6.5083 | 6.5621 |
| (0.125, 0.125, −0.375) | 4.5449 | 4.8179 | 4.9820 | 6.4167 | 6.5098 | 6.5984 |
| (0.125, 0.25, −0.125) | 4.5939 | 4.7270 | 4.8661 | 6.4174 | 6.4467 | 6.6494 |
| (0.125, 0.125, 0) | 4.5319 | 4.8518 | 4.9483 | 6.4176 | 6.4591 | 6.6103 |
| (0.125, 0.25, 0.375) | 4.6201 | 4.7311 | 4.8642 | 6.4208 | 6.5652 | 6.6255 |
| (0.125, 0.375, −0.375) | 4.6234 | 4.6662 | 4.7942 | 6.4237 | 6.5025 | 6.5449 |
| (0.125, 0.5, 0.375) | 4.6107 | 4.6758 | 4.7721 | 6.4241 | 6.4980 | 6.5773 |
| (0.125, 0.125, 0.5) | 4.5521 | 4.8267 | 4.9734 | 6.4266 | 6.5065 | 6.5975 |
| (0.25, 0.375, 0.5) | 4.3451 | 4.5504 | 4.6829 | 6.4272 | 6.4989 | 6.5212 |
| (0, 0.375, 0.5) | 4.6816 | 4.7239 | 4.8445 | 6.4281 | 6.5160 | 6.6214 |
| (0.125, 0.125, 0.375) | 4.5540 | 4.8441 | 4.9562 | 6.4338 | 6.4884 | 6.6032 |
| (0.125, 0.125, 0.125) | 4.5412 | 4.8688 | 4.9315 | 6.4348 | 6.4491 | 6.6088 |
| (0.125, 0.125, 0.25) | 4.5499 | 4.8639 | 4.9365 | 6.4378 | 6.4643 | 6.6066 |
| (0.125, 0.25, −0.25) | 4.5995 | 4.7184 | 4.8750 | 6.4401 | 6.4809 | 6.5972 |
| (0, 0.125, −0.25) | 4.7652 | 4.8351 | 4.9737 | 6.5202 | 6.5314 | 6.5692 |
| (0, 0.5, 0.5) | 4.6509 | 4.7087 | 4.8248 | 6.4429 | 6.4741 | 6.6076 |
| (0, 0.125, −0.375) | 4.7658 | 4.8365 | 4.9707 | 6.4911 | 6.5704 | 6.5989 |
| (0, 0.25, 0.5) | 4.7252 | 4.7699 | 4.8972 | 6.4455 | 6.5760 | 6.6488 |
| (0, 0.25, −0.125) | 4.7308 | 4.7649 | 4.8986 | 6.4464 | 6.4636 | 6.6377 |
| (0, 0.125, −0.125) | 4.7716 | 4.8361 | 4.9684 | 6.4985 | 6.5377 | 6.5611 |
| (0, 0, 0.5) | 4.7841 | 4.8779 | 4.9431 | 6.4472 | 6.5545 | 6.6840 |
| (0, 0.125, 0.25) | 4.7865 | 4.8507 | 4.9389 | 6.4472 | 6.5836 | 6.6213 |
| (0, 0.375, −0.375) | 4.6848 | 4.7242 | 4.8447 | 6.4494 | 6.5038 | 6.5498 |
| (0, 0, 0.375) | 4.7907 | 4.8751 | 4.9445 | 6.4509 | 6.5505 | 6.6492 |
| (0, 0.125, 0.375) | 4.7805 | 4.8471 | 4.9467 | 6.4511 | 6.6134 | 6.6386 |
| (0.25, 0.5, 0.375) | 4.4291 | 4.4985 | 4.5560 | 6.4514 | 6.4566 | 6.5579 |
| (0.125, 0.375, 0.5) | 4.6256 | 4.6728 | 4.7930 | 6.4519 | 6.4924 | 6.5795 |
| (0, 0.125, 0.125) | 4.7869 | 4.8464 | 4.9438 | 6.4550 | 6.5503 | 6.6082 |
| (0, 0.125, 0.5) | 4.7723 | 4.8408 | 4.9602 | 6.4665 | 6.6034 | 6.6382 |
| (0, 0.125, 0) | 4.7809 | 4.8398 | 4.9565 | 6.4732 | 6.5349 | 6.5865 |
| (0, 0, 0.25) | 4.8049 | 4.8685 | 4.9470 | 6.4615 | 6.5391 | 6.6111 |
| (0.125, 0.25, 0.5) | 4.6169 | 4.7212 | 4.8738 | 6.4662 | 6.5235 | 6.6010 |
| (0, 0, 0) | 4.8272 | 4.8564 | 4.9490 | 6.4894 | 6.5094 | 6.5775 |
| (0, 0, 0.125) | 4.8197 | 4.8608 | 4.9485 | 6.4771 | 6.5223 | 6.5860 |
| (0.125, 0.25, −0.375) | 4.6093 | 4.7164 | 4.8779 | 6.4688 | 6.5336 | 6.5418 |
| (0, 0.25, −0.25) | 4.7290 | 4.7704 | 4.9012 | 6.4745 | 6.5145 | 6.5697 |
| (0, 0.25, −0.375) | 4.7267 | 4.7722 | 4.9007 | 6.5017 | 6.5186 | 6.5815 |

BoltzTraP2 returned 5.2398 eV for the valence band's top and 6.1757 eV for the conduction band's bottom. Their difference is a gap of 0.936 eV, against 1.022 eV in the run that relaxed the cell, which had rVV10 and other settings. A semilocal gap is too narrow, and a hybrid functional widens it by mixing in exact exchange. In separate runs in our DFT code, the dielectric-dependent hybrid of r²SCAN made this state's gap 0.719 eV wider than r²SCAN did, so for transport the two sides were moved that much further apart. That matters only for carriers that heat excites across it, and leaves the masses as they are.

A series can swing between its points, so 32 further k-points beside the edges were calculated and kept out of the fit:

| k | V1 calculated | V1 fitted | C1 calculated | C1 fitted |
| --- | --- | --- | --- | --- |
| (0.254, −0.009, 0.241) | 5.0386 | 5.0354 | 6.2169 | 6.2160 |
| (0.23, −0.007, 0.284) | 5.0183 | 5.0154 | 6.2322 | 6.2353 |
| (0.238, 0.024, 0.227) | 5.0056 | 5.0132 | 6.2327 | 6.2361 |
| (0.199, 0.044, 0.33) | 4.9907 | 4.9893 | 6.2726 | 6.2856 |
| (0.254, −0.009, 0.366) | 5.0325 | 5.0321 | 6.2115 | 6.2108 |
| (0.23, −0.007, 0.409) | 5.0136 | 5.0131 | 6.2299 | 6.2338 |
| (0.238, 0.024, 0.352) | 5.0193 | 5.0182 | 6.2261 | 6.2289 |
| (0.199, 0.044, 0.455) | 5.0114 | 4.9999 | 6.2708 | 6.2803 |
| (0.379, −0.009, −0.009) | 5.1637 | 5.1616 | 6.2304 | 6.2305 |
| (0.355, −0.007, 0.034) | 5.1384 | 5.1379 | 6.2191 | 6.2188 |
| (0.363, 0.024, −0.023) | 5.1225 | 5.1292 | 6.2348 | 6.2352 |
| (0.324, 0.044, 0.08) | 5.0550 | 5.0729 | 6.2185 | 6.2179 |
| (0.379, −0.009, 0.116) | 5.1638 | 5.1616 | 6.2023 | 6.2025 |
| (0.355, −0.007, 0.159) | 5.1373 | 5.1370 | 6.1934 | 6.1917 |
| (0.363, 0.024, 0.102) | 5.1202 | 5.1279 | 6.2056 | 6.2053 |
| (0.324, 0.044, 0.205) | 5.0688 | 5.0795 | 6.1971 | 6.1939 |
| (0.379, −0.009, 0.241) | 5.1595 | 5.1583 | 6.1854 | 6.1858 |
| (0.355, −0.007, 0.284) | 5.1330 | 5.1340 | 6.1804 | 6.1782 |
| (0.363, 0.024, 0.227) | 5.1275 | 5.1321 | 6.1865 | 6.1853 |
| (0.324, 0.044, 0.33) | 5.0925 | 5.0933 | 6.1888 | 6.1840 |
| (−0.496, −0.009, −0.009) | 5.2381 | 5.2380 | 6.2385 | 6.2385 |
| (0.48, −0.007, 0.034) | 5.2373 | 5.2365 | 6.2359 | 6.2363 |
| (0.488, 0.024, −0.023) | 5.2254 | 5.2254 | 6.2408 | 6.2404 |
| (0.449, 0.044, 0.08) | 5.1742 | 5.1769 | 6.2292 | 6.2319 |
| (−0.496, −0.009, 0.116) | 5.2372 | 5.2372 | 6.2389 | 6.2385 |
| (0.48, −0.007, 0.159) | 5.2357 | 5.2351 | 6.2282 | 6.2305 |
| (0.488, 0.024, 0.102) | 5.2250 | 5.2250 | 6.2353 | 6.2363 |
| (0.449, 0.044, 0.205) | 5.1808 | 5.1817 | 6.2167 | 6.2218 |
| (−0.496, −0.009, 0.241) | 5.2361 | 5.2361 | 6.2381 | 6.2377 |
| (0.48, −0.007, 0.284) | 5.2343 | 5.2340 | 6.2258 | 6.2285 |
| (0.488, 0.024, 0.227) | 5.2249 | 5.2247 | 6.2315 | 6.2334 |
| (0.449, 0.044, 0.33) | 5.1912 | 5.1883 | 6.2162 | 6.2213 |

Over all the bands, weighted by how near each level is to its edge, the root mean square miss is 4.0 meV. The series overshoots the calculated edges by 8 meV at most.

### Valleys and band edges

A valley is a minimum of a band's distance from the gap. Minima with a barrier of under 15 meV between them count as one valley, which is placed at a point of symmetry if it holds one, and its depth is that of its lowest point. These lie within 0.3 eV of their edge. Copies are those that symmetry makes, less any that are joined in that way, and more copies or bands hold more carriers at the same energy.

| Carriers | k | Depth (eV) | Copies | Bands |
| --- | --- | --- | --- | --- |
| holes | (0.5, 0, 0) | 0.000 | 1 | 1 |
| holes | (0.5, 0, −0.25) | 0.205 | 2 | 1 |
| holes | (0.5, 0, 0) | 0.258 | 2 | 1 |
| electrons | (0.333, 0, 0.333) | 0.000 | 2 | 1 |
| electrons | (0.361, 0.5, −0.181) | 0.175 | 2 | 1 |
| electrons | (0.25, 0, −0.125) | 0.201 | 2 | 1 |
| electrons | (0.5, 0.5, 0) | 0.259 | 1 | 1 |
| electrons | (0, 0.5, 0.5) | 0.298 | 1 | 1 |

The highest valence band is 1.64 eV wide among the calculated points, and the lowest conduction band 0.34 eV.

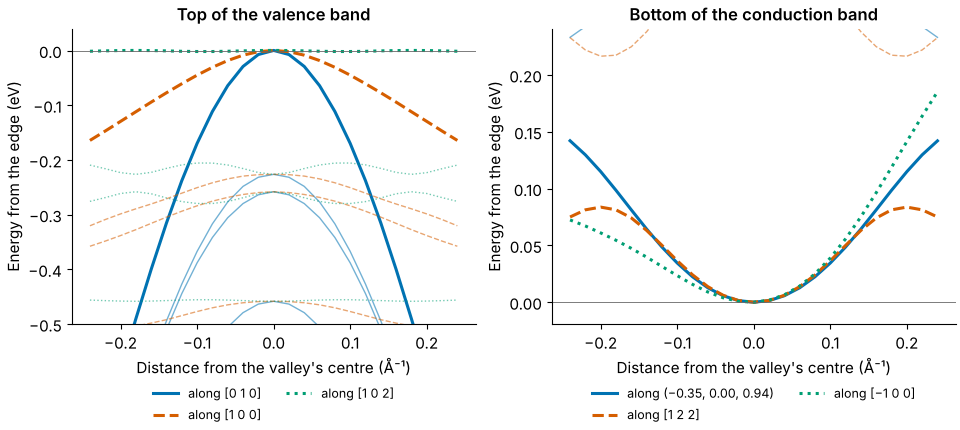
The interpolated bands of TaVAu2O6 (F3) near each edge, in r²SCAN, along the three principal axes of that side's conductivity. Thick lines are the band at the edge, and thin ones any of the next three that come into view. The two panels have their own scales.

The band at the holes' edge, in eV from that edge, through k = (0.5, 0, 0):

| Distance (Å⁻¹) | Along [0 1 0] | Along [1 0 0] | Along [1 0 2] |
| --- | --- | --- | --- |
| −0.24 | −0.7734 | −0.1643 | −0.0013 |
| −0.22 | −0.6791 | −0.1471 | −0.0006 |
| −0.20 | −0.5841 | −0.1295 | 0.0000 |
| −0.18 | −0.4903 | −0.1119 | 0.0002 |
| −0.16 | −0.4000 | −0.0943 | −0.0001 |
| −0.14 | −0.3151 | −0.0772 | −0.0006 |
| −0.12 | −0.2379 | −0.0607 | −0.0014 |
| −0.10 | −0.1697 | −0.0450 | −0.0018 |
| −0.08 | −0.1114 | −0.0307 | −0.0018 |
| −0.06 | −0.0642 | −0.0183 | −0.0013 |
| −0.04 | −0.0291 | −0.0085 | −0.0006 |
| −0.02 | −0.0073 | −0.0021 | 0.0000 |
| 0.00 | 0.0002 | 0.0002 | 0.0002 |
| 0.02 | −0.0073 | −0.0021 | 0.0000 |
| 0.04 | −0.0291 | −0.0085 | −0.0006 |
| 0.06 | −0.0642 | −0.0183 | −0.0013 |
| 0.08 | −0.1114 | −0.0307 | −0.0018 |
| 0.10 | −0.1697 | −0.0450 | −0.0018 |
| 0.12 | −0.2379 | −0.0607 | −0.0014 |
| 0.14 | −0.3151 | −0.0772 | −0.0006 |
| 0.16 | −0.4000 | −0.0943 | −0.0001 |
| 0.18 | −0.4903 | −0.1119 | 0.0002 |
| 0.20 | −0.5841 | −0.1295 | 0.0000 |
| 0.22 | −0.6791 | −0.1471 | −0.0006 |
| 0.24 | −0.7734 | −0.1643 | −0.0013 |

Its rise is its mean move away from the gap at ±0.04 Å⁻¹, and a parabola has m/mₑ = 3.81 eV Å² × k² over that rise. These masses are the fitted series' at this one point, and the next section's average over all the warm carriers. A rise that is smaller than the fit's miss of 4.0 meV gives only a rough one.

| Along | Rise (meV) | Mass (mₑ) |
| --- | --- | --- |
| [0 1 0] | 29.30 | 0.21 |
| [1 0 0] | 8.70 | 0.70 |
| [1 0 2] | 0.80 | 7.6 |

The band at the electrons' edge, in eV from that edge, through k = (0.333, 0, 0.333):

| Distance (Å⁻¹) | Along (−0.35, 0.00, 0.94) | Along [1 2 2] | Along [−1 0 0] |
| --- | --- | --- | --- |
| −0.24 | 0.1421 | 0.0750 | 0.0724 |
| −0.22 | 0.1297 | 0.0813 | 0.0671 |
| −0.20 | 0.1150 | 0.0837 | 0.0610 |
| −0.18 | 0.0985 | 0.0813 | 0.0545 |
| −0.16 | 0.0813 | 0.0742 | 0.0474 |
| −0.14 | 0.0644 | 0.0632 | 0.0397 |
| −0.12 | 0.0486 | 0.0501 | 0.0315 |
| −0.10 | 0.0345 | 0.0365 | 0.0234 |
| −0.08 | 0.0224 | 0.0241 | 0.0157 |
| −0.06 | 0.0127 | 0.0137 | 0.0090 |
| −0.04 | 0.0057 | 0.0061 | 0.0039 |
| −0.02 | 0.0014 | 0.0015 | 0.0008 |
| 0.00 | 0.0000 | 0.0000 | 0.0000 |
| 0.02 | 0.0014 | 0.0015 | 0.0018 |
| 0.04 | 0.0057 | 0.0061 | 0.0065 |
| 0.06 | 0.0127 | 0.0137 | 0.0142 |
| 0.08 | 0.0224 | 0.0240 | 0.0250 |
| 0.10 | 0.0345 | 0.0365 | 0.0389 |
| 0.12 | 0.0486 | 0.0500 | 0.0558 |
| 0.14 | 0.0644 | 0.0632 | 0.0752 |
| 0.16 | 0.0813 | 0.0741 | 0.0964 |
| 0.18 | 0.0985 | 0.0813 | 0.1187 |
| 0.20 | 0.1149 | 0.0837 | 0.1414 |
| 0.22 | 0.1297 | 0.0813 | 0.1638 |
| 0.24 | 0.1420 | 0.0750 | 0.1852 |

Its rises and masses are found in the same way.

| Along | Rise (meV) | Mass (mₑ) |
| --- | --- | --- |
| (−0.35, 0.00, 0.94) | 5.70 | 1.1 |
| [1 2 2] | 6.10 | 1.0 |
| [−1 0 0] | 5.20 | 1.2 |

### Effective masses

The mass that counts for conduction averages over every valley and band that the carriers occupy. With one time τ between collisions, σ = ne²τ/m, so the calculated σ/τ and n give the tensor 1/m without any knowledge of τ.

For holes at 300 K, BoltzTraP2 returned these densities and conductivities, with σ/τ in 10¹⁶ S/(m s):

| Fermi level into the band (eV) | Holes per cm³ | xx | xy | xz | yy | yz | zz |
| --- | --- | --- | --- | --- | --- | --- | --- |
| −0.200 | 1.19×10¹⁶ | 0.0019 | 0.0000 | −0.0114 | 0.0314 | 0.0000 | 0.1360 |
| −0.180 | 2.58×10¹⁶ | 0.0042 | 0.0000 | −0.0247 | 0.0681 | 0.0000 | 0.2946 |
| −0.160 | 5.60×10¹⁶ | 0.0090 | 0.0000 | −0.0536 | 0.1475 | 0.0000 | 0.6383 |
| −0.140 | 1.21×10¹⁷ | 0.0195 | 0.0000 | −0.1161 | 0.3194 | −0.0001 | 1.3820 |
| −0.120 | 2.62×10¹⁷ | 0.0422 | 0.0000 | −0.2510 | 0.6904 | −0.0001 | 2.9883 |
| −0.100 | 5.66×10¹⁷ | 0.0911 | 0.0000 | −0.5412 | 1.4875 | −0.0002 | 6.4429 |
| −0.080 | 1.21×10¹⁸ | 0.1957 | 0.0000 | −1.1596 | 3.1830 | −0.0005 | 13.8065 |
| −0.060 | 2.57×10¹⁸ | 0.4168 | −0.0001 | −2.4534 | 6.7146 | −0.0011 | 29.2139 |
| −0.040 | 5.33×10¹⁸ | 0.8719 | −0.0002 | −5.0612 | 13.7699 | −0.0020 | 60.2830 |
| −0.020 | 1.06×10¹⁹ | 1.7657 | −0.0003 | −9.9730 | 26.8251 | −0.0035 | 118.8480 |
| 0.000 | 1.97×10¹⁹ | 3.4034 | −0.0003 | −18.2799 | 48.2012 | −0.0045 | 218.0570 |
| +0.020 | 3.38×10¹⁹ | 6.1674 | −0.0001 | −30.5051 | 78.0261 | −0.0033 | 364.5110 |
| +0.040 | 5.30×10¹⁹ | 10.4992 | 0.0004 | −46.1417 | 113.3310 | 0.0010 | 552.8250 |
| +0.060 | 7.70×10¹⁹ | 16.9290 | 0.0005 | −64.0469 | 149.9730 | 0.0056 | 770.2460 |

Between those rows, the 1.0×10¹⁷ holes per cm³ of a net doping of 10¹⁷ have this σ/τ, in the same unit:

```
    0.0161     0.0000    -0.0958
    0.0000     0.2635     0.0000
   -0.0958     0.0000     1.1400
```

Dividing by ne²/mₑ = 0.2818, also in that unit, gives 1/m in 1/mₑ:

```
    0.057     0.000    -0.340
    0.000     0.935     0.000
   -0.340     0.000     4.045
```

Its principal masses are 0.25 along [0 1 0], 1.1 along [1 0 0] and over 30 along [1 0 2]. The conductivity mass of grains side by side is their harmonic mean, 0.596 mₑ. The Fermi level lies 0.145 eV from the edge, inside the gap, where one parabolic band of free electrons would hold 9.19×10¹⁶ per cm³. The density-of-states mass is therefore (1.00×10¹⁷/9.19×10¹⁶)^(2/3) = 1.06 mₑ.

With four different tenths of the k-points left out of the fit, though never the two at the edges, the conductivity mass is 0.6013, 0.5948, 0.5939 and 0.5954. Its largest change, 0.0058 mₑ, is taken as the error from the sampling.

For electrons at 300 K, BoltzTraP2 returned these densities and conductivities, with σ/τ in 10¹⁶ S/(m s):

| Fermi level into the band (eV) | Electrons per cm³ | xx | xy | xz | yy | yz | zz |
| --- | --- | --- | --- | --- | --- | --- | --- |
| −0.225 | 1.27×10¹⁶ | 0.0206 | 0.0000 | −0.0018 | 0.0178 | 0.0000 | 0.0248 |
| −0.205 | 2.75×10¹⁶ | 0.0448 | 0.0000 | −0.0040 | 0.0386 | 0.0000 | 0.0538 |
| −0.185 | 5.95×10¹⁶ | 0.0970 | 0.0000 | −0.0087 | 0.0837 | 0.0000 | 0.1166 |
| −0.165 | 1.29×10¹⁷ | 0.2102 | 0.0000 | −0.0188 | 0.1813 | 0.0000 | 0.2526 |
| −0.145 | 2.79×10¹⁷ | 0.4551 | 0.0000 | −0.0407 | 0.3926 | 0.0000 | 0.5471 |
| −0.125 | 6.05×10¹⁷ | 0.9846 | −0.0001 | −0.0880 | 0.8495 | 0.0001 | 1.1841 |
| −0.105 | 1.31×10¹⁸ | 2.1251 | −0.0001 | −0.1899 | 1.8346 | 0.0002 | 2.5587 |
| −0.085 | 2.82×10¹⁸ | 4.5644 | −0.0003 | −0.4083 | 3.9452 | 0.0004 | 5.5088 |
| −0.065 | 6.03×10¹⁸ | 9.7028 | −0.0006 | −0.8695 | 8.4086 | 0.0009 | 11.7704 |
| −0.045 | 1.27×10¹⁹ | 20.1985 | −0.0012 | −1.8168 | 17.6010 | 0.0018 | 24.7650 |
| −0.025 | 2.62×10¹⁹ | 40.3997 | −0.0022 | −3.6611 | 35.6061 | 0.0031 | 50.6027 |
| −0.005 | 5.18×10¹⁹ | 75.4610 | −0.0031 | −6.9338 | 68.0103 | 0.0049 | 98.3817 |
| +0.015 | 9.62×10¹⁹ | 127.5240 | −0.0034 | −11.9759 | 119.7450 | 0.0070 | 177.9500 |

Between those rows, the 1.0×10¹⁷ electrons per cm³ of a net doping of 10¹⁷ have this σ/τ, in the same unit:

```
    0.1629     0.0000    -0.0146
    0.0000     0.1405     0.0000
   -0.0146     0.0000     0.1958
```

Dividing by ne²/mₑ = 0.2818, also in that unit, gives 1/m in 1/mₑ:

```
    0.578     0.000    -0.052
    0.000     0.499     0.000
   -0.052     0.000     0.695
```

Its principal masses are 1.4 along (−0.35, 0.00, 0.94), 1.8 along [1 2 2] and 2.0 along [1 0 0]. The conductivity mass of grains side by side is their harmonic mean, 1.69 mₑ. The Fermi level lies 0.172 eV from the edge, inside the gap, where one parabolic band of free electrons would hold 3.29×10¹⁶ per cm³. The density-of-states mass is therefore (1.00×10¹⁷/3.29×10¹⁶)^(2/3) = 2.10 mₑ.

With four different tenths of the k-points left out of the fit, though never the two at the edges, the conductivity mass is 1.751, 1.696, 1.695 and 1.692. Its largest change, 0.057 mₑ, is taken as the error from the sampling. BoltzTraP2's four fits and sums, for both carriers, took 50 s on 4 CPUs (AMD EPYC).

Hotter carriers reach further from the edge, where a band is no longer a parabola and other valleys begin:

| Carriers | T (K) | Lightest | Middle | Heaviest | Conductivity mass | Density-of-states mass |
| --- | --- | --- | --- | --- | --- | --- |
| holes | 300 | 0.245 | 1.07 | over 30 | 0.596 | 1.06 |
| holes | 600 | 0.315 | 1.65 | 14.3 | 0.778 | 1.02 |
| holes | 900 | 0.422 | 2.41 | 12.2 | 1.05 | 1.16 |
| electrons | 300 | 1.40 | 1.79 | 2.01 | 1.69 | 2.10 |
| electrons | 600 | 2.47 | 2.88 | 3.37 | 2.86 | 2.62 |
| electrons | 900 | 3.53 | 4.19 | 4.94 | 4.14 | 3.10 |

### The undoped crystal

A band holds carriers as N = 2(m kT/2πħ²)^(3/2) levels at its edge would, with m the density-of-states mass above. Heat then excites nᵢ = √(N_c N_v) exp(−E_g/2kT) of each kind. The gap is 0.936 + 0.719 = 1.655 eV, with the correction from the dielectric-dependent hybrid of r²SCAN, and is kept at its value for atoms at rest. Hybrids differ in how much exact exchange they mix in, and so in the gap. In the calculation of this polymorph's optics, HSE06 widens it by 1.659 − 1.029 = 0.630 eV. That would multiply nᵢ at 300 K by exp((0.719 − 0.630) eV/2kT), which is about 5.6, and shows how uncertain nᵢ is.

| T (K) | N_c (per cm³) | N_v (per cm³) | E_g/2kT | nᵢ (per cm³) | Fermi level above the valence top (eV) |
| --- | --- | --- | --- | --- | --- |
| 300 | 7.62×10¹⁹ | 2.73×10¹⁹ | 32.01 | 5.73×10⁵ | 0.814 |
| 600 | 3.01×10²⁰ | 7.34×10¹⁹ | 16.00 | 1.67×10¹³ | 0.791 |
| 900 | 7.13×10²⁰ | 1.64×10²⁰ | 10.67 | 7.94×10¹⁵ | 0.770 |

### The Hall effect

With one kind of carrier alone, a Hall measurement gives n/r in place of the carriers' density n. With one time between collisions, the factor r is 1 for a single parabolic band, and departs from it where bands are warped or where light and heavy carriers conduct together. The sums were taken on a mesh of 99×99×33. For each carrier, S is the sum of v²(−∂f/∂E) along an axis, in 1/mₑ, and A is that of the slopes times the band's curvature in the plane of two axes, in 1/mₑ². For a field along axis 3, r₃ = A₁₂/(S₁S₂), and likewise for the others. None is given where the carriers would have to move along an axis with a mass over 3, since they would hop. A time that changes with energy would raise r. The fit and these sums took 37 s on 16 CPUs (Intel Xeon @ 2.80GHz).

For holes, axes 1, 2 and 3 lie along [0 1 0], [1 0 0] and [1 0 2].

| T (K) | Per cm³ | S₁ | S₂ | S₃ | A₂₃ | A₁₃ | A₁₂ | r₃ |
| --- | --- | --- | --- | --- | --- | --- | --- | --- |
| 300 | 10¹⁷ | 4.074 | 0.9349 | 0.02831 | 0.002391 | 0.01719 | 3.762 | 0.99 |
| 300 | 10¹⁹ | 4.012 | 0.9005 | 0.03073 | 0.002051 | 0.01585 | 3.555 | 0.98 |
| 300 | 10²⁰ | 3.429 | 0.6337 | 0.06182 | 0.009013 | 0.01986 | 1.959 | 0.90 |
| 600 | 10¹⁷ | 3.179 | 0.6056 | 0.06969 | 0.01909 | 0.04244 | 1.891 | 0.98 |
| 600 | 10¹⁹ | 3.134 | 0.5894 | 0.07175 | 0.01994 | 0.04374 | 1.799 | 0.97 |
| 600 | 10²⁰ | 2.768 | 0.4686 | 0.08850 | 0.02822 | 0.05743 | 1.128 | 0.87 |
| 900 | 10¹⁷ | 2.372 | 0.4148 | 0.08201 | 0.03159 | 0.06592 | 0.7988 | 0.81 |
| 900 | 10¹⁹ | 2.350 | 0.4090 | 0.08255 | 0.03197 | 0.06661 | 0.7662 | 0.80 |
| 900 | 10²⁰ | 2.177 | 0.3655 | 0.08624 | 0.03499 | 0.07230 | 0.5228 | 0.66 |

For electrons, axes 1, 2 and 3 lie along (−0.35, 0.00, 0.94), [1 2 2] and [−1 0 0].

| T (K) | Per cm³ | S₁ | S₂ | S₃ | A₂₃ | A₁₃ | A₁₂ | r₁ | r₂ | r₃ |
| --- | --- | --- | --- | --- | --- | --- | --- | --- | --- | --- |
| 300 | 10¹⁷ | 0.7144 | 0.5587 | 0.4987 | 0.3222 | 0.4050 | 0.4185 | 1.16 | 1.14 | 1.05 |
| 300 | 10¹⁹ | 0.7088 | 0.5479 | 0.4920 | 0.3125 | 0.3976 | 0.4072 | 1.16 | 1.14 | 1.05 |
| 300 | 10²⁰ | 0.6608 | 0.4614 | 0.4400 | 0.2382 | 0.3396 | 0.3165 | 1.17 | 1.17 | 1.04 |
| 600 | 10¹⁷ | 0.4030 | 0.3495 | 0.2969 | 0.1045 | 0.1790 | 0.1500 | 1.01 | 1.50 | 1.07 |
| 600 | 10¹⁹ | 0.4005 | 0.3478 | 0.2953 | 0.1027 | 0.1772 | 0.1478 | 1.00 | 1.50 | 1.06 |
| 600 | 10²⁰ | 0.3781 | 0.3341 | 0.2813 | 0.08804 | 0.1615 | 0.1297 | 0.94 | 1.52 | 1.03 |
| 900 | 10¹⁷ | 0.2410 | 0.2810 | 0.2023 | 0.03673 | 0.08786 | 0.07076 | 0.65 | 1.80 | 1.05 |
| 900 | 10¹⁹ | 0.2400 | 0.2805 | 0.2018 | 0.03626 | 0.08728 | 0.07021 | 0.64 | 1.80 | 1.04 |
| 900 | 10²⁰ | 0.2314 | 0.2769 | 0.1968 | 0.03228 | 0.08222 | 0.06550 | 0.59 | 1.81 | 1.02 |

### Limits

A mass's error bar is its largest change when a tenth of the k-points is left out of the fit. That covers the sampling alone, and not the functional or the model. Along [1 0 2] the holes' mass is over 3, so their motion that way would be by hopping, and band transport's values along it aren't to be believed. Spin–orbit coupling is left out of F3-1, though heavy elements make up much of a band edge in the run that relaxed the cell, so that side's mass is uncertain. No Boltzmann mobility is given. It would need the static permittivity and the elastic constants of this cell from DFT. Whether the crystal can be doped is a question for its defects.
